# Simulated properties of LiCrGaCuCl6, polymorph S5

The nominal charges in LiCrGaCuCl6 are Li +1, Cr +3, Ga +1, Cu +1 and Cl -1. A structure search gave the polymorphs and their orderings their names. “The learned potential” is the interatomic potential of that search. Our DFT code, like VASP, is a plane-wave DFT code. r²SCAN+EpsX is a hybrid whose share of exact exchange is set by the crystal's calculated ε∞. These logs supplement a report on the compound, whose other calculations supply the inputs that aren't derived here.

S5, an ordered state, as relaxed in r²SCAN+rVV10 with no U, in fractional coordinates:
P1; a 6.252, b 6.279, c 13.029, α 91.5, β 91.4, γ 118.4
Li 0.965 0.662 0.019
Li 0.313 0.316 0.019
Cr 0.309 0.990 0.253
Cr 0.642 0.665 0.251
Ga 0.648 0.992 0.662
Ga 0.635 0.985 0.846
Cu 0.964 0.323 0.359
Cu 0.307 0.318 0.568
Cl 0.949 0.666 0.364
Cl 0.651 0.368 0.138
Cl 0.330 0.682 0.145
Cl 0.308 0.301 0.367
Cl 0.618 0.970 0.360
Cl 0.962 0.313 0.921
Cl 0.017 0.005 0.138
Cl 0.316 0.679 0.585
Cl 0.972 0.974 0.600
Cl 0.301 0.983 0.909
Cl 0.631 0.652 0.910
Cl 0.670 0.327 0.595
Li has 6 Cl at 2.47–2.75 Å; Cr has 6 Cl at 2.37–2.82 Å; Ga has 3 Cl at 2.24–2.28 Å; Cu has 3 or 4 Cl at 2.20–2.62 Å.
By those neighbours, the Li polyhedra share edges with one another and form sheets; the Cr polyhedra share edges with one another and form sheets; no two Ga share an anion; the Cu polyhedra share corners with one another and form isolated groups. All the bonds between cations and anions together form sheets.

A calculation below may use another cell or other axes, or relax the structure again.

## Magnetism of LiCrGaCuCl6, polymorph S5

These runs look for the magnetic ground state. They fix a Hubbard U, try several fillings of the open shells, and go on to compare spin orders where there are any to compare.

Starting structure, polymorph S5, as r²SCAN+rVV10 relaxed it
atoms  volume (Å³ an atom)
20     22.468

Our DFT code, linear response in r²SCAN+U, polymorph S5, in a first state, with U in = Cr 4.0 eV, cell repeated 2×2×1
Crystal: 80 atoms, lattice volume = 1797.415 Å³
Cr (atom 14 and its equivalents): n₀ = 4.5299, χ₀ = -0.1268 eV⁻¹, χ = -0.0935 eV⁻¹, U = 2.805 eV
Cr (atom 15 and its equivalents): n₀ = 4.5358, χ₀ = -0.1252 eV⁻¹, χ = -0.0928 eV⁻¹, U = 2.789 eV

Our DFT code, linear response in r²SCAN+U, polymorph S5, in the lowest state of the search below, with U in = Cr 2.8 eV, cell repeated 2×2×1
Crystal: 80 atoms, lattice volume = 1797.415 Å³
Cr (atom 14 and its equivalents): n₀ = 4.5638, χ₀ = -0.1382 eV⁻¹, χ = -0.0990 eV⁻¹, U = 2.865 eV
Cr (atom 15 and its equivalents): n₀ = 4.5690, χ₀ = -0.1361 eV⁻¹, χ = -0.0981 eV⁻¹, U = 2.842 eV

U by element, polymorph S5. The U used comes from the state before the last search, as the mean over that element's sites, and the last column is how far it moves when recalculated in that search's lowest state
element  U used (eV)  from             change (eV)
Cr       2.8          linear response  0.05

Occupation-matrix control in r²SCAN+U, polymorph S5, Cr with 4 electrons: 9 of 9 starts converged (the shell has 5 high-spin fillings), and the lowest 9 are listed
start                     above lowest (eV an ion)  gap (eV)  moments (μB)
↑ z2 xz yz xy, ↓ none     0.0000                    1.69      Cr +3.47,+3.46
↑ z2 xz x2-y2 xy, ↓ none  0.0000                    1.69      Cr +3.47,+3.46
↑ z2 yz x2-y2 xy, ↓ none  0.0000                    1.69      Cr +3.47,+3.46
↑ z2 xz yz x2-y2, ↓ none  0.6394                    0.59      Cr +3.42,+3.46
↑ xz yz x2-y2 xy, ↓ none  0.7958                    0.56      Cr +3.44,+3.44
↑ xz yz xy, ↓ xz          1.1759                    2.47      Cr +1.74,+1.73
↑ xz yz xy, ↓ yz          1.1764                    2.50      Cr +1.73,+1.73
↑ xz yz, ↓ xz yz          3.6376                    1.43      Cr +0.00,+0.00
↑ xz xy, ↓ xz xy          3.8825                    1.34      Cr +0.00,+0.00

Our DFT code, U-ramping in r²SCAN+U, polymorph S5 (some columns)
ramp step   1: up U = 0.0000 eV  F+E_penalty+E_count = -41046.94154328 eV  (n_scf = 22, accepted)
ramp step   2: up U = 0.2500 eV  F+E_penalty+E_count = -41046.78695362 eV  (n_scf = 11, accepted)
ramp step   3: up U = 0.5000 eV  F+E_penalty+E_count = -41046.63425513 eV  (n_scf = 11, accepted)
ramp step   4: up U = 1.0000 eV  F+E_penalty+E_count = -41046.33434127 eV  (n_scf = 11, accepted)
ramp step   5: up U = 1.5000 eV  F+E_penalty+E_count = -41046.04147323 eV  (n_scf = 12, accepted)
ramp step   6: up U = 2.2500 eV  F+E_penalty+E_count = -41045.61481459 eV  (n_scf = 14, accepted)
ramp step   7: up U = 2.8000 eV  F+E_penalty+E_count = -41045.31121325 eV  (n_scf = 14, accepted)

The routes to the ground state at that U, polymorph S5. Each is named for its start, which the run is free to leave. The fillings tried have the nominal charge's count of electrons, or one within an electron of it. Where none of them beat the state that the search began with, an element's lowest filling is that state's
route                          E (eV)        gap (eV)  moments (μB)
lowest of all                  -41045.3195   1.749     Cr +3.46,-3.46
each element's lowest filling  -41045.31121  1.69      Cr +3.47,+3.46
Our code's search              -41045.3195   1.749     Cr +3.46,-3.46
U-ramping                      -41045.31121  1.69      Cr +3.47,+3.46

Unlike fillings after relaxation of the cell and atoms in r²SCAN+U+D4, polymorph S5. The spin orders are calculated on filling 1
state      atoms  volume (Å³ an atom)  space group  E (eV)        gap (eV)  moments (μB)
filling 1  20     22.826               P1           -41047.09921  1.542     Cr +3.49,+3.49
filling 2  20     22.431               P1           -41044.81466  2.367     Cr +1.74,+1.75

The same in HSE06+D4, polymorph S5
state      E (eV)        gap (eV)  moments (μB)
filling 1  -40968.77193  2.945     Cr +3.47,+3.47
filling 2  -40966.4092   3.023     Cr +1.75,+1.76

The primitive cell to which the supercells and wavevectors below refer, and its spins, polymorph S5
a =   6.2986  -0.0014  -0.0293  (Å; length 6.299)
b =  -3.0324   5.5480   0.0147  (Å; length 6.323)
c =  -0.2186  -0.5036  13.0668  (Å; length 13.078)
element  fractional position   moment (μB)
Cr       0.3110 0.9915 0.2527  +3.49
Cr       0.6423 0.6651 0.2511  +3.49

Collinear spin orders in r²SCAN+U, polymorph S5: the lowest 14 of 42, each against parallel spins in its own supercell (rows of the matrix on the primitive cell)
supercell    spins     above parallel (meV a primitive cell)  gap (eV)
100/010/001  ud        -7.077                                 1.57
100/010/002  uddu      -7.077                                 1.57
110/040/001  uuuddddu  -6.469                                 1.59
101/012/003  uududd    -6.197                                 1.58
100/021/002  ududdudu  -5.887                                 1.57
110/020/001  uudd      -5.751                                 1.59
101/011/002  uudd      -5.751                                 1.59
400/010/001  uududdud  -5.486                                 1.59
201/011/002  uudduddu  -5.239                                 1.58
400/010/001  ududdudu  -5.160                                 1.59
102/011/004  uuuudddd  -4.832                                 1.59
102/010/003  uuduud    -4.737                                 1.58
100/020/001  uddu      -4.695                                 1.57
101/012/003  uuduud    -4.438                                 1.57

The order that is called the lowest from here on, polymorph S5
ud in 100/010/001

Heisenberg fit, E = −Σ J s·s′ over pairs of unit spins within 13.5 Å, polymorph S5: 42 orders, rms energy 4.018 meV, rms miss of an order that is left out 0.392 meV
pair   distance (Å)  pairs a cell  J (meV)         error (meV)
Cr–Cr  3.57–3.57     1             -0.390          0.066
Cr–Cr  3.69–3.74     2             -1.544          0.045
Cr–Cr  6.30–6.32     4             0.036           0.023
Cr–Cr  6.44–6.44     2             -0.039          0.032
Cr–Cr  7.29–7.29     1             not determined
Cr–Cr  7.36–7.36     2             not determined
Cr–Cr  9.55–9.56     2             not determined
Cr–Cr  9.69–9.69     1             not determined
Cr–Cr  9.75–9.75     1             not determined
Cr–Cr  9.81–9.86     2             not determined
Cr–Cr  10.86–10.86   2             not determined
Cr–Cr  11.06–11.10   4             not determined
Cr–Cr  12.60–12.65   4             not determined
Cr–Cr  12.87–12.87   2             not determined
Cr–Cr  13.08–13.10   3             not determined
Cr–Cr  13.13–13.18   2             not determined
Cr–Cr  13.21–13.21   1             not determined
Cr–Cr  13.36–13.36   2             not determined
Cr–Cr  13.44–13.48   2             not determined

Our DFT code, HSE06, polymorph S5, the lowest order, run in supercell 100/010/002
Crystal: 40 atoms, lattice volume = 913.049 Å³
Magnetization: 0.0000 μB (182.0000 up, 182.0000 down)
Absolute magnetization: 16.4578 μB (∫|ρ↑−ρ↓|, with the PAW one-centre terms)
E sigma→0 (E₀):  -81929.469544 eV

Our DFT code, HSE06, polymorph S5, a rival (uddu in 100/010/002), run in supercell 100/010/002
Crystal: 40 atoms, lattice volume = 913.049 Å³
Magnetization: 0.0000 μB (182.0000 up, 182.0000 down)
Absolute magnetization: 16.4577 μB (∫|ρ↑−ρ↓|, with the PAW one-centre terms)
E sigma→0 (E₀):  -81929.469543 eV

That rival above the lowest order, polymorph S5. It is the closest among the orders that fit one supercell with the lowest, kept their moments before the hybrid and differ from it in the fitted pairs' alignments. The hybrid's difference is rounded to a hundredth of a meV
functional  meV a primitive cell
r²SCAN+U    0.000
HSE06       0.000

Classical Monte Carlo on the fitted couplings, without anisotropy, polymorph S5. Those that aren't determined keep the damped fit's own values. The order parameter m is the root of the spins' share in their strongest wavevector, and the other columns are the largest cell's. χ is from the net moment's mean square with nothing subtracted, so in a cell with a net moment it grows with the cell
T (K)  m, 512 spins  m, 1152 spins  m, 4096 spins  C (k_B a spin)  χ (μB/T a spin)  net moment / saturation  wavevector
0.634  0.717         0.730          0.571          1.01            0.0743           0.002                    0 0 0.25
0.842  0.704         0.680          0.633          1.06            0.0599           0.002                    0 0 0.25
1.12   0.679         0.692          0.631          0.99            0.071            0.002                    0 0 0.125
1.48   0.767         0.633          0.559          0.94            0.0634           0.003                    0 0 0
1.97   0.620         0.605          0.558          0.95            0.0741           0.003                    0 0 0.25
2.43   0.653         0.681          0.479          1.29            0.0763           0.004                    0 0 0.375
3.23   0.622         0.550          0.456          1.20            0.0753           0.004                    0 0 0.375
4.29   0.526         0.497          0.373          1.43            0.0709           0.005                    0 0 0.25
5.3    0.471         0.414          0.295          1.69            0.0838           0.006                    0 0 0.125
7.03   0.289         0.211          0.131          1.36            0.0844           0.007                    0 0 0.25
9.33   0.200         0.148          0.088          0.87            0.0872           0.008                    0 0 0.375
11.5   0.176         0.125          0.074          0.55            0.0806           0.008                    0.062 0 0

Peaks in that Monte Carlo, polymorph S5
spins  peak of m's variance (K)  maximum of smoothed C (K)  its height (k_B a spin)
512    0.84                      6.1                        1.43
1152   3.82                      5.69                       1.41
4096   2.04                      5.69                       1.66
peak of m's variance for 8 sets of couplings drawn from the fit's errors, each cooled through half as many temperatures, 512 spins (K): 2.79, 3.67, 4.29, 3.05, 3.97, 3.31, 2.21, 1.63
their standard deviation (K): 0.89
m at the lowest temperature (0.291 K), from the smallest cell to the largest: 0.807, 0.652, 0.767
the largest cell's strongest wavevector at the 29 temperatures below the peak: 0 0 0.125 at 21; 0 0 0.25 at 6; 0 0 0 at 1; 0 0 0.375 at 1
its highest m there: 0.787

The lowest order after its own relaxation in r²SCAN+U+D4, polymorph S5
state         atoms  volume (Å³ an atom)  space group  E (eV)        gap (eV)  moments (μB)
lowest order  20     22.826               P1           -41047.10622  1.588     Cr +3.49,-3.49



Our DFT code, the lowest of the runs with spin–orbit coupling, polymorph S5. Fully relativistic potentials give this energy a zero of its own.
r²SCAN+U gives a shell that isn't half full too little orbital moment, in an f shell by several times, so its orbital and total moments here are unreliable
Magnetization: |M| = 0.0001 μB,  M = (+0.0001, -0.0000, +0.0000) μB
E sigma→0 (E₀):  -41030.762012 eV
--- Hubbard shell moments (per corrected site; Tr N in electrons; μ in μ_B) ---
  shell 0 (Cr): Tr N=4.5460  μ_S=(+1.6645, +2.7804, -2.1586)  μ_L=(-0.0141, -0.0231, +0.0172)  μ=(+1.6504, +2.7573, -2.1414)
  shell 1 (Cr): Tr N=4.5519  μ_S=(-1.6633, -2.7784, +2.1570)  μ_L=(+0.0133, +0.0227, -0.0171)  μ=(-1.6500, -2.7556, +2.1400)

Our DFT code, high-frequency dielectric tensor by linear response in HSE06, polymorph S5, and the hybrid's share of exact exchange
  3.194   -0.031    0.011
 -0.031    3.151    0.027
  0.011    0.027    3.094
3 / trace = 3 / 9.439 = 0.318
Our DFT code warned that the k-mesh looks too coarse for this response.

On the structure relaxed in r2SCAN+EpsX+D4, polymorph S5 (20 atoms, P1, 22.64 Å³ an atom). The gaps are between the points of a coarse k-mesh, and so are upper limits
method and order                E (eV)        gap (eV)  net moment (μB)  moments (μB)
r2SCAN+EpsX+D4, lowest order    -41037.27589  5.282     0.0              Cr +3.48,-3.49
r2SCAN+EpsX+D4, parallel spins  -41037.26617  5.112     8.0              Cr +3.49,+3.49
HSE06+D4, lowest order          -40968.82807  3.133     0.0              Cr +3.44,-3.44

The lowest order's own cell after that relaxation, and its moments over 0.3 μB, polymorph S5
a =   6.2837  -0.0043  -0.0047  (Å; length 6.284)
b =  -3.0277   5.5335   0.0039  (Å; length 6.308)
c =  -0.1671  -0.4996  13.0271  (Å; length 13.038)
element  fractional position   moment (μB)
Cr       0.3065 0.9903 0.2517  +3.48
Cr       0.6380 0.6660 0.2500  -3.48

### Limits

An order is the lowest only among the collinear ones that were tried, and on the one state of the open shells that they started from. Any temperature is for classical spins with fitted couplings. For an open f shell that isn't half filled, those leave out the shell's large anisotropy, and the temperature is no prediction.

## Charges and bonding of LiCrGaCuCl6 in polymorph S5

It is one ordered structure, in space group P1.

Bader's analysis divides space at the surfaces across which the electron density has no gradient, so that each nucleus has a basin. The basins were found in the density of all electrons, rebuilt from the projector-augmented waves, with the weights of Yu and Trinkle in critic2. The smooth valence density was then added up in them, since a grid can't resolve the cusps at the nuclei.

The cell has 20 atoms, and these vectors in Å, which fix the axes x, y and z and all fractional coordinates: a₁ = (6.2520, 0.0116, -0.0363); a₂ = (-2.9985, 5.5169, 0.0089); a₃ = (-0.2329, -0.5234, 13.0169). The density is that of r²SCAN+rVV10 in VASP at 600 eV, on a 4×4×2 mesh of k-points, and is tabulated on a grid of 108×108×240 points. A Hubbard U − J of 1.3 eV on the d shell of Cr is added, as calculated in VASP for this composition, chosen within the range tried to match half of HSE06's gap, and the structure is kept as it was relaxed, without a U and with the relaxation's own spins. The spins are in the lowest collinear order that was found for a cell of 20 atoms, with opposed sublattices.

```
       N       E                     dE             d eps       ncg     rms          rms(c)
DAV:   1     0.266199137214E+04    0.26620E+04   -0.77855E+04  8896   0.189E+03
DAV:   2     0.326791271554E+03   -0.23352E+04   -0.22525E+04 12446   0.818E+02
DAV:   3    -0.172682283834E+03   -0.49947E+03   -0.48185E+03 15040   0.392E+02
DAV:   4    -0.223716521977E+03   -0.51034E+02   -0.49831E+02 14928   0.120E+02
DAV:   5    -0.227783996680E+03   -0.40675E+01   -0.39685E+01 14968   0.400E+01
DAV:   6    -0.228265450369E+03   -0.48145E+00   -0.46904E+00 13304   0.104E+01    0.309E+01
DAV:   7    -0.176647240854E+03    0.51618E+02   -0.87368E+01 13984   0.780E+01    0.192E+01
DAV:   8    -0.178218800673E+03   -0.15716E+01   -0.68563E+00 15940   0.220E+01    0.144E+01
DAV:   9    -0.178563495133E+03   -0.34469E+00   -0.21215E+00 15760   0.150E+01    0.703E+00
DAV:  10    -0.178502637173E+03    0.60858E-01   -0.10829E+00 15556   0.901E+00    0.412E+00
DAV:  11    -0.178605887148E+03   -0.10325E+00   -0.27812E-01 15888   0.454E+00    0.227E+00
DAV:  12    -0.178613435802E+03   -0.75487E-02   -0.59232E-02 14736   0.176E+00    0.189E+00
DAV:  13    -0.178601961020E+03    0.11475E-01   -0.53499E-02 14016   0.179E+00    0.111E+00
DAV:  14    -0.178601246405E+03    0.71461E-03   -0.28398E-02 14936   0.101E+00    0.856E-01
DAV:  15    -0.178599547184E+03    0.16992E-02   -0.98369E-03 14768   0.885E-01    0.693E-01
DAV:  16    -0.178596453118E+03    0.30941E-02   -0.55082E-03 15008   0.109E+00    0.574E-01
DAV:  17    -0.178598068733E+03   -0.16156E-02   -0.67796E-03 13016   0.721E-01    0.333E-01
DAV:  18    -0.178597788999E+03    0.27973E-03   -0.14725E-03 14768   0.341E-01    0.261E-01
DAV:  19    -0.178597596365E+03    0.19263E-03   -0.79192E-04 15120   0.232E-01    0.218E-01
DAV:  20    -0.178597618859E+03   -0.22494E-04   -0.45564E-04 11948   0.916E-02    0.246E-01
DAV:  21    -0.178597503881E+03    0.11498E-03   -0.14636E-04 13448   0.150E-01    0.156E-01
DAV:  22    -0.178597448835E+03    0.55046E-04   -0.13643E-04 13450   0.859E-02    0.829E-02
DAV:  23    -0.178597452625E+03   -0.37893E-05   -0.59509E-05 11352   0.613E-02
   1 F= -.17859745E+03 E0= -.17859745E+03  d E =-.762774E-35  mag=     0.0000
```

This is critic2's table, with the atoms in order of atomic number. Volumes are in bohr³, each of 0.14818 Å³. The last column has the valence electrons in each basin, and the columns cp, ncp and mult, which label the sites, aren't used. Nor are Pop and Lap, the sums of the whole density and its Laplacian, which the cusps spoil.

```
* Integrated atomic properties
# Integrable properties 1 to 4
# Id   cp   ncp   Name  Z   mult     Volume            Pop             Lap          electrons
  1    1    1      Li   3   --   2.48817587E+01  2.08529827E+00  4.99485709E-02  2.08578432E+00
  2    2    2      Li   3   --   2.47775059E+01  2.08606336E+00  1.24302464E-01  2.08641234E+00
  3    3    3      Cl   17  --   1.73032002E+02  1.74563887E+01 -8.71113681E+00  7.65849051E+00
  4    4    4      Cl   17  --   1.89819925E+02  1.76271278E+01 -1.29766774E-01  7.78213930E+00
  5    5    5      Cl   17  --   1.89270827E+02  1.76000927E+01  3.22623292E-01  7.74485249E+00
  6    6    6      Cl   17  --   1.65197767E+02  1.75728385E+01  9.41932513E+00  7.67765645E+00
  7    7    7      Cl   17  --   1.69477890E+02  1.76547893E+01  7.60722599E-01  7.65548268E+00
  8    8    8      Cl   17  --   2.28510069E+02  1.87157591E+01 -6.41753661E+00  7.70314579E+00
  9    9    9      Cl   17  --   1.89754840E+02  1.77410374E+01  1.33594257E-01  7.78059508E+00
  10   10   10     Cl   17  --   2.08124805E+02  1.73873076E+01 -1.59744995E+00  7.59176321E+00
  11   11   11     Cl   17  --   2.11911519E+02  1.82157630E+01  1.05572473E+01  7.58845354E+00
  12   12   12     Cl   17  --   2.30676930E+02  1.75665150E+01  3.41973033E+00  7.69623917E+00
  13   13   13     Cl   17  --   2.30627627E+02  1.74631102E+01  3.09339968E+00  7.69857692E+00
  14   14   14     Cl   17  --   2.11792180E+02  1.76054141E+01  4.04012757E+00  7.59130392E+00
  15   15   15     Cr   24  --   7.69649739E+01  2.24364473E+01 -2.55569623E-01  1.26212930E+01
  16   16   16     Cr   24  --   7.71236758E+01  2.20155914E+01 -2.68858066E-01  1.26244980E+01
  17   17   17     Cu   29  --   1.04635170E+02  2.99630141E+01 -9.19080674E-01  1.03536176E+01
  18   18   18     Cu   29  --   1.09668256E+02  2.75359083E+01 -6.13704059E+00  1.03414719E+01
  19   19   19     Ga   31  --   1.06033660E+02  3.87418192E+01 -6.54007969E+00  1.18454939E+01
  20   20   20     Ga   31  --   1.10107579E+02  2.91578017E+01 -9.44502399E-01  1.18727299E+01
------------------------------------------------------------------------------------------------
  Sum                            3.03238896E+03  3.86628087E+02 -1.58182356E-11  1.66000000E+02
```

critic2 took 10.3 s, reading the grids included, with 16 threads (AMD EPYC).

The basins hold 166.000 of the cell's 166 valence electrons, and fill 449.35 of its 449.35 Å³. An atom's charge is the valence count that the calculation gives it, less the electrons N in its basin. Its radius is that of a sphere of the basin's volume.

The moments are sums of VASP's spin density in soft-edged spheres round the atoms, as large as can be without overlapping (radii Cr 1.08 Å). They miss the spin between the spheres, so they can lie below VASP's projected moments.

| Site | Atoms | Fractional position | Valence | N | Charge (e) | Volume (Å³) | Radius (Å) | Moment in a sphere (μB) |
| --- | --- | --- | --- | --- | --- | --- | --- | --- |
| Li1 | 1 | 0.965 0.662 0.019 | 3 | 2.086 | +0.914 | 3.69 | 0.96 | 0.00 |
| Li2 | 1 | 0.313 0.316 0.019 | 3 | 2.086 | +0.914 | 3.67 | 0.96 | 0.00 |
| Cr1 | 1 | 0.309 0.990 0.253 | 14 | 12.621 | +1.379 | 11.41 | 1.40 | +3.44 |
| Cr2 | 1 | 0.642 0.665 0.251 | 14 | 12.624 | +1.376 | 11.43 | 1.40 | -3.44 |
| Ga1 | 1 | 0.648 0.992 0.662 | 13 | 11.845 | +1.155 | 15.71 | 1.55 | 0.00 |
| Ga2 | 1 | 0.635 0.985 0.846 | 13 | 11.873 | +1.127 | 16.32 | 1.57 | 0.00 |
| Cu1 | 1 | 0.964 0.323 0.359 | 11 | 10.354 | +0.646 | 15.51 | 1.55 | 0.00 |
| Cu2 | 1 | 0.307 0.318 0.568 | 11 | 10.341 | +0.659 | 16.25 | 1.57 | 0.00 |
| Cl1 | 1 | 0.949 0.666 0.364 | 7 | 7.659 | -0.659 | 25.64 | 1.83 | +0.03 |
| Cl2 | 1 | 0.651 0.368 0.138 | 7 | 7.782 | -0.782 | 28.13 | 1.89 | +0.02 |
| Cl3 | 1 | 0.330 0.682 0.145 | 7 | 7.745 | -0.745 | 28.05 | 1.88 | 0.00 |
| Cl4 | 1 | 0.308 0.301 0.367 | 7 | 7.678 | -0.678 | 24.48 | 1.80 | -0.03 |
| Cl5 | 1 | 0.618 0.970 0.360 | 7 | 7.655 | -0.655 | 25.11 | 1.82 | 0.00 |
| Cl6 | 1 | 0.962 0.313 0.921 | 7 | 7.703 | -0.703 | 33.86 | 2.01 | 0.00 |
| Cl7 | 1 | 0.017 0.005 0.138 | 7 | 7.781 | -0.781 | 28.12 | 1.89 | -0.03 |
| Cl8 | 1 | 0.316 0.679 0.585 | 7 | 7.592 | -0.592 | 30.84 | 1.95 | 0.00 |
| Cl9 | 1 | 0.972 0.974 0.600 | 7 | 7.588 | -0.588 | 31.40 | 1.96 | 0.00 |
| Cl10 | 1 | 0.301 0.983 0.909 | 7 | 7.696 | -0.696 | 34.18 | 2.01 | 0.00 |
| Cl11 | 1 | 0.631 0.652 0.910 | 7 | 7.699 | -0.699 | 34.18 | 2.01 | 0.00 |
| Cl12 | 1 | 0.670 0.327 0.595 | 7 | 7.591 | -0.591 | 31.38 | 1.96 | 0.00 |

For an error bar the charges were found again in r²SCAN+U with lighter settings: 500 eV, a 2×2×1 mesh, a grid of 90×90×180 points and no rVV10.

```
* Integrated atomic properties
# Integrable properties 1 to 4
# Id   cp   ncp   Name  Z   mult     Volume            Pop             Lap          electrons
  1    1    1      Li   3   --   2.50964287E+01  2.08555096E+00  1.15887543E-02  2.08618114E+00
  2    2    2      Li   3   --   2.49984141E+01  2.08607867E+00  3.78851648E-02  2.08692309E+00
  3    3    3      Cl   17  --   1.73030712E+02  1.71443881E+01  3.55111182E-01  7.65855419E+00
  4    4    4      Cl   17  --   1.89637038E+02  1.76731355E+01  1.32449397E+00  7.78205673E+00
  5    5    5      Cl   17  --   1.89133893E+02  1.75873525E+01 -3.34407371E-01  7.74529866E+00
  6    6    6      Cl   17  --   1.64985955E+02  1.80884169E+01 -1.83128544E+00  7.67729854E+00
  7    7    7      Cl   17  --   1.69478234E+02  1.72221127E+01  1.76901543E+00  7.65538719E+00
  8    8    8      Cl   17  --   2.28684858E+02  1.73281619E+01 -3.45596631E-01  7.70299101E+00
  9    9    9      Cl   17  --   1.89569650E+02  1.76131840E+01 -1.20870027E+00  7.78054963E+00
  10   10   10     Cl   17  --   2.08492356E+02  1.71290876E+01  5.78905761E-01  7.59183393E+00
  11   11   11     Cl   17  --   2.12168674E+02  1.75023262E+01 -2.70592866E+00  7.58829737E+00
  12   12   12     Cl   17  --   2.30957146E+02  1.73041526E+01 -3.58811278E-01  7.69598984E+00
  13   13   13     Cl   17  --   2.30856970E+02  1.79703206E+01 -1.12158991E-01  7.69833719E+00
  14   14   14     Cl   17  --   2.12110842E+02  1.75874689E+01 -4.02192755E+00  7.59132554E+00
  15   15   15     Cr   24  --   7.69683280E+01  2.19424655E+01 -1.14204233E-01  1.26190228E+01
  16   16   16     Cr   24  --   7.71395051E+01  2.28117977E+01 -2.36330647E-01  1.26226502E+01
  17   17   17     Cu   29  --   1.04965503E+02  2.75421203E+01  4.24330622E-01  1.03565046E+01
  18   18   18     Cu   29  --   1.10038398E+02  2.73411179E+01  3.82963565E+00  1.03430073E+01
  19   19   19     Ga   31  --   1.04978044E+02  2.98587273E+01  2.07491302E+00  1.18441068E+01
  20   20   20     Ga   31  --   1.09098014E+02  2.90239323E+01  8.63471524E-01  1.18736836E+01
------------------------------------------------------------------------------------------------
  Sum                            3.03238896E+03  3.72841898E+02 -2.52076138E-12  1.65999999E+02
```

critic2 took 3.1 s, reading the grids included, with 16 threads (AMD EPYC).

Then they were found with those settings in the hybrid HSE06, with no U.

```
       N       E                     dE             d eps       ncg     rms          rms(c)
DAV:   1    -0.106575522827E+03   -0.10658E+03   -0.21174E+00  2796   0.247E+01    0.279E+00
DAV:   2    -0.106629914779E+03   -0.54392E-01   -0.82530E-01  2544   0.102E+01    0.334E+00
DAV:   3    -0.106635638239E+03   -0.57235E-02   -0.13499E-01  3000   0.424E+00    0.329E+00
DAV:   4    -0.106637478804E+03   -0.18406E-02   -0.29343E-02  2780   0.148E+00    0.272E+00
DAV:   5    -0.106637380478E+03    0.98326E-04   -0.41922E-03  1748   0.613E-01    0.215E+00
DAV:   6    -0.106637186963E+03    0.19352E-03   -0.15020E-03  1444   0.490E-01    0.166E+00
DAV:   7    -0.106637112345E+03    0.74617E-04   -0.80654E-04  1244   0.397E-01    0.128E+00
DAV:   8    -0.106637096469E+03    0.15877E-04   -0.55286E-04  1116   0.407E-01    0.975E-01
DAV:   9    -0.106637105281E+03   -0.88122E-05   -0.48817E-04  1080   0.380E-01    0.738E-01
DAV:  10    -0.106637126741E+03   -0.21460E-04   -0.44074E-04  1036   0.383E-01    0.561E-01
DAV:  11    -0.106637158046E+03   -0.31305E-04   -0.44554E-04  1012   0.354E-01    0.435E-01
DAV:  12    -0.106637187804E+03   -0.29759E-04   -0.35908E-04   972   0.345E-01    0.334E-01
DAV:  13    -0.106637215725E+03   -0.27921E-04   -0.31709E-04   940   0.317E-01    0.257E-01
DAV:  14    -0.106637245687E+03   -0.29962E-04   -0.32275E-04   924   0.300E-01
   1 F= -.10663725E+03 E0= -.10663725E+03  d E =-.588752E-48  mag=    -0.0000
```

```
* Integrated atomic properties
# Integrable properties 1 to 4
# Id   cp   ncp   Name  Z   mult     Volume            Pop             Lap          electrons
  1    1    1      Li   3   --   2.54843538E+01  2.09147698E+00  1.26640308E-02  2.09195100E+00
  2    2    2      Li   3   --   2.53747085E+01  2.09188797E+00  3.43701965E-02  2.09257797E+00
  3    3    3      Cl   17  --   1.73074337E+02  1.71406961E+01 -8.36444462E-02  7.65484595E+00
  4    4    4      Cl   17  --   1.89584668E+02  1.76706799E+01  1.30926750E+00  7.77978740E+00
  5    5    5      Cl   17  --   1.89003017E+02  1.75848322E+01 -3.15058471E-01  7.74313474E+00
  6    6    6      Cl   17  --   1.65090256E+02  1.80816926E+01 -1.75217547E+00  7.67049068E+00
  7    7    7      Cl   17  --   1.69429139E+02  1.72166857E+01  1.78954164E+00  7.64980601E+00
  8    8    8      Cl   17  --   2.28990768E+02  1.73314483E+01 -2.39298887E-01  7.70675828E+00
  9    9    9      Cl   17  --   1.89520943E+02  1.76109496E+01 -1.19572589E+00  7.77847740E+00
  10   10   10     Cl   17  --   2.09151558E+02  1.71306583E+01  6.10440295E-01  7.59325839E+00
  11   11   11     Cl   17  --   2.12748892E+02  1.75036751E+01 -3.24428636E+00  7.58949799E+00
  12   12   12     Cl   17  --   2.31190105E+02  1.73073541E+01 -4.86551816E-01  7.69959387E+00
  13   13   13     Cl   17  --   2.31144276E+02  1.79735352E+01 -2.38429650E-01  7.70200293E+00
  14   14   14     Cl   17  --   2.12804910E+02  1.75891247E+01 -4.05356330E+00  7.59285319E+00
  15   15   15     Cr   24  --   7.72408698E+01  2.19381498E+01 -8.56826476E-02  1.26143710E+01
  16   16   16     Cr   24  --   7.74176961E+01  2.28088225E+01 -2.22854515E-01  1.26193396E+01
  17   17   17     Cu   29  --   1.03922469E+02  2.75625468E+01  7.18430092E-01  1.03767659E+01
  18   18   18     Cu   29  --   1.08873423E+02  2.73689359E+01  3.87242368E+00  1.03702163E+01
  19   19   19     Ga   31  --   1.03875123E+02  2.98311808E+01  2.52679047E+00  1.18167424E+01
  20   20   20     Ga   31  --   1.08467452E+02  2.90073998E+01  1.04334354E+00  1.18575284E+01
------------------------------------------------------------------------------------------------
  Sum                            3.03238896E+03  3.72841733E+02  2.04947170E-13  1.65999999E+02
```

The error bar is the root of the sum of the squares of the two changes in each element's mean. It covers the settings and the choice between these two functionals, and not the choice of how to divide space.

| Element | First run (e) | Lighter settings (e) | HSE06 (e) | ± |
| --- | --- | --- | --- | --- |
| Li | +0.914 | +0.913 | +0.908 | 0.006 |
| Cr | +1.377 | +1.379 | +1.383 | 0.004 |
| Ga | +1.141 | +1.141 | +1.163 | 0.022 |
| Cu | +0.652 | +0.650 | +0.627 | 0.024 |
| Cl | -0.681 | -0.681 | -0.680 | 0.001 |

Hirshfeld's rule divides space otherwise. It shares the density at each point among the atoms in proportion to their free, neutral densities, and usually gives smaller charges. Here it was applied to the smooth valence density of the first run.

```
* Integrated atomic properties
# Integrable properties 1 to 4
# Id   cp   ncp   Name  Z   mult     Volume            Pop             Lap          electrons
  1    1    1      Li   3   --   1.07950491E+02  2.91324086E+00  1.93411153E+00  2.89935460E+00
  2    2    2      Li   3   --   1.06883545E+02  2.91481902E+00  1.93165310E+00  2.90064419E+00
  3    3    3      Cl   17  --   1.43227763E+02  1.69537936E+01 -6.68314094E-01  7.15860624E+00
  4    4    4      Cl   17  --   1.46207387E+02  1.70101193E+01 -1.20369535E+00  7.17409035E+00
  5    5    5      Cl   17  --   1.44310914E+02  1.69815723E+01 -1.19493931E+00  7.13488311E+00
  6    6    6      Cl   17  --   1.33162181E+02  1.70324967E+01 -7.51812530E-01  7.13915985E+00
  7    7    7      Cl   17  --   1.39107857E+02  1.71158479E+01 -7.31494728E-01  7.12068011E+00
  8    8    8      Cl   17  --   1.69635785E+02  1.81384804E+01 -1.11836716E+00  7.13096095E+00
  9    9    9      Cl   17  --   1.46199525E+02  1.71238841E+01 -1.20384517E+00  7.17232919E+00
  10   10   10     Cl   17  --   1.66751562E+02  1.69333730E+01 -5.59590794E-01  7.13608097E+00
  11   11   11     Cl   17  --   1.69665868E+02  1.77613260E+01 -5.44353093E-01  7.13221037E+00
  12   12   12     Cl   17  --   1.71512556E+02  1.69924116E+01 -1.10527199E+00  7.12682401E+00
  13   13   13     Cl   17  --   1.71187343E+02  1.68878243E+01 -1.10912165E+00  7.12805379E+00
  14   14   14     Cl   17  --   1.69337339E+02  1.71463134E+01 -5.77379089E-01  7.13052521E+00
  15   15   15     Cr   24  --   1.39300303E+02  2.34961826E+01  1.79954436E+00  1.36670018E+01
  16   16   16     Cr   24  --   1.39525157E+02  2.30746464E+01  1.79223997E+00  1.36694472E+01
  17   17   17     Cu   29  --   1.35156304E+02  3.04372341E+01  2.56795811E-01  1.08340379E+01
  18   18   18     Cu   29  --   1.52573479E+02  2.80389421E+01  3.57606601E-01  1.08503976E+01
  19   19   19     Ga   31  --   1.88828049E+02  3.96642134E+01  1.32550289E+00  1.27676470E+01
  20   20   20     Ga   31  --   1.91865553E+02  3.00113661E+01  1.37073069E+00  1.27270657E+01
------------------------------------------------------------------------------------------------
  Sum                            3.03238896E+03  3.86628087E+02  9.98179317E-12  1.66000000E+02
```

critic2 took 24.1 s, reading the grids included, with 16 threads (AMD EPYC).

| Element | Valence | Mean N | Hirshfeld charge (e) | Bader charge (e) |
| --- | --- | --- | --- | --- |
| Li | 3 | 2.900 | +0.100 | +0.914 |
| Cr | 14 | 13.668 | +0.332 | +1.377 |
| Ga | 13 | 12.747 | +0.253 | +1.141 |
| Cu | 11 | 10.842 | +0.158 | +0.652 |
| Cl | 7 | 7.140 | -0.140 | -0.681 |

The nominal charges are oxidation states that were assumed with the composition, and not calculated, so they need not be this structure's. Against them the mean Bader charges are Li +0.91 for +1 (91%), Cr +1.38 for +3 (46%), Ga +1.14 for +1 (114%), Cu +0.65 for +1 (65%) and Cl -0.68 for -1 (68%).

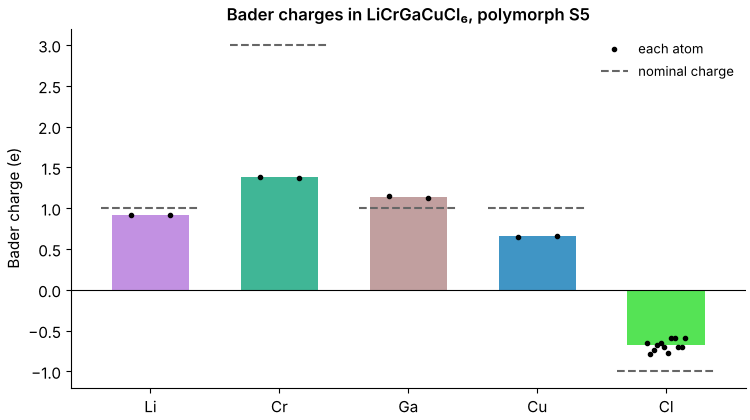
The Bader charge of each atom (dots) and each element's mean (bars), with the assumed nominal charges (dashed).

Neighbours are pairs with no third atom in the sphere that they span, and within 1.2 times either atom's nearest distance, with each distance scaled by the two covalent radii. A contact with under a fifth of the density of the densest one between the same elements is left out, as is one whose line dips twice. Along each pair's straight line the density of all electrons was interpolated, and its least value found. That lies close to the bond critical point of an unbent bond. It is low where closed shells touch, and higher where electrons are shared. Its place divides the distance into two radii.

| Pair | Distance (Å) | In the cell | Least density (e/Å³) | First radius (Å) | Second radius (Å) |
| --- | --- | --- | --- | --- | --- |
| Ga1–Cl12 | 2.245 | 1 | 0.559 | 0.99 | 1.26 |
| Ga1–Cl9 | 2.247 | 1 | 0.556 | 0.99 | 1.26 |
| Ga1–Cl8 | 2.255 | 1 | 0.547 | 0.99 | 1.26 |
| Ga2–Cl10 | 2.259 | 1 | 0.536 | 0.99 | 1.27 |
| Ga2–Cl11 | 2.262 | 1 | 0.533 | 1.00 | 1.27 |
| Ga2–Cl6 | 2.275 | 1 | 0.517 | 1.00 | 1.27 |
| Ga1–Ga2 | 2.393 | 1 | 0.516 | 1.20 | 1.20 |
| Cu1–Cl1 | 2.200 | 1 | 0.560 | 1.01 | 1.19 |
| Cu1–Cl4 | 2.222 | 1 | 0.534 | 1.02 | 1.20 |
| Cu2–Cl9 | 2.239 | 1 | 0.510 | 1.03 | 1.21 |
| Cu2–Cl8 | 2.244 | 1 | 0.503 | 1.03 | 1.21 |
| Cu1–Cl5 | 2.247 | 1 | 0.504 | 1.03 | 1.21 |
| Cu2–Cl12 | 2.263 | 1 | 0.485 | 1.04 | 1.22 |
| Cu2–Cl4 | 2.618 | 1 | 0.230 | 1.20 | 1.41 |
| Cr1–Cl7 | 2.374 | 1 | 0.388 | 1.04 | 1.33 |
| Cr2–Cl2 | 2.375 | 1 | 0.389 | 1.04 | 1.33 |
| Cr2–Cl1 | 2.382 | 1 | 0.384 | 1.05 | 1.33 |
| Cr1–Cl5 | 2.404 | 1 | 0.358 | 1.06 | 1.35 |
| Cr2–Cl5 | 2.411 | 1 | 0.354 | 1.06 | 1.35 |
| Cr2–Cl3 | 2.415 | 1 | 0.346 | 1.06 | 1.35 |
| Cr1–Cl4 | 2.422 | 1 | 0.349 | 1.07 | 1.36 |
| Cr1–Cl3 | 2.426 | 1 | 0.342 | 1.07 | 1.36 |
| Cr1–Cl1 | 2.687 | 1 | 0.225 | 1.24 | 1.45 |
| Cr2–Cl4 | 2.765 | 1 | 0.192 | 1.27 | 1.49 |
| Cr2–Cl7 | 2.794 | 1 | 0.180 | 1.29 | 1.51 |
| Cr1–Cl2 | 2.821 | 1 | 0.171 | 1.30 | 1.52 |
| Li1–Cl11 | 2.471 | 1 | 0.092 | 0.84 | 1.63 |
| Li2–Cl10 | 2.475 | 1 | 0.092 | 0.84 | 1.63 |
| Li2–Cl2 | 2.484 | 1 | 0.095 | 0.82 | 1.66 |
| Li1–Cl6 | 2.501 | 1 | 0.086 | 0.85 | 1.65 |
| Li2–Cl6 | 2.501 | 1 | 0.086 | 0.85 | 1.65 |
| Li1–Cl7 | 2.511 | 1 | 0.089 | 0.83 | 1.68 |
| Li2–Cl7 | 2.551 | 1 | 0.078 | 0.84 | 1.71 |
| Li1–Cl2 | 2.557 | 1 | 0.077 | 0.84 | 1.71 |
| Li2–Cl11 | 2.589 | 1 | 0.069 | 0.88 | 1.71 |
| Li1–Cl10 | 2.597 | 1 | 0.067 | 0.88 | 1.71 |
| Li1–Cl3 | 2.730 | 1 | 0.047 | 0.93 | 1.80 |
| Li2–Cl3 | 2.747 | 1 | 0.045 | 0.93 | 1.81 |

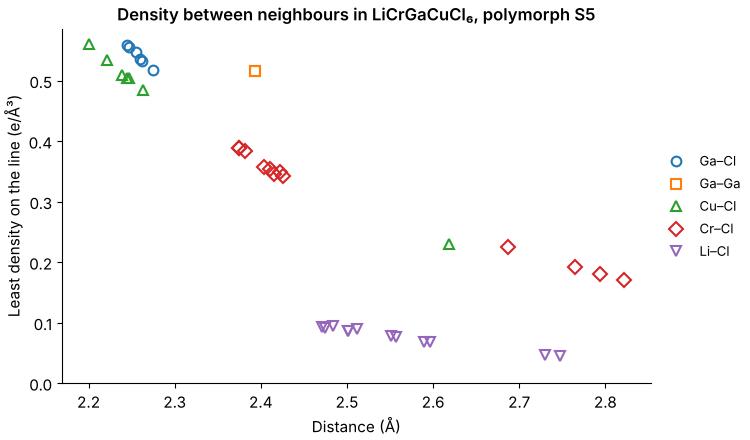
The least electron density on the straight line between each pair of neighbours, against their distance.

This is the density in e/Å³ along the densest contact of each pair of elements, against the share of the way from the first atom to the second.

| Share | Ga–Cl, 2.24 Å | Ga–Ga, 2.39 Å | Cu–Cl, 2.20 Å | Cr–Cl, 2.37 Å | Li–Cl, 2.48 Å |
| --- | --- | --- | --- | --- | --- |
| 0.15 | 33.4 | 27.6 | 31.5 | 13.4 | 1.84 |
| 0.20 | 11.9 | 8.94 | 13.4 | 7.4 | 0.581 |
| 0.25 | 4.17 | 3.03 | 5.25 | 3.33 | 0.208 |
| 0.30 | 1.67 | 1.3 | 2.18 | 1.45 | 0.107 |
| 0.35 | 0.862 | 0.774 | 1.06 | 0.691 | 0.0971 |
| 0.40 | 0.606 | 0.594 | 0.666 | 0.433 | 0.124 |
| 0.45 | 0.56 | 0.53 | 0.562 | 0.391 | 0.177 |
| 0.50 | 0.62 | 0.516 | 0.604 | 0.454 | 0.264 |
| 0.55 | 0.759 | 0.535 | 0.751 | 0.593 | 0.401 |
| 0.60 | 0.977 | 0.603 | 0.988 | 0.811 | 0.614 |
| 0.65 | 1.28 | 0.785 | 1.31 | 1.12 | 0.926 |
| 0.70 | 1.64 | 1.31 | 1.69 | 1.52 | 1.35 |
| 0.75 | 2 | 3.03 | 2.06 | 1.92 | 1.81 |
| 0.80 | 2.78 | 8.93 | 2.96 | 2.5 | 2.32 |
| 0.85 | 8.8 | 27.6 | 9.67 | 6.73 | 5.46 |

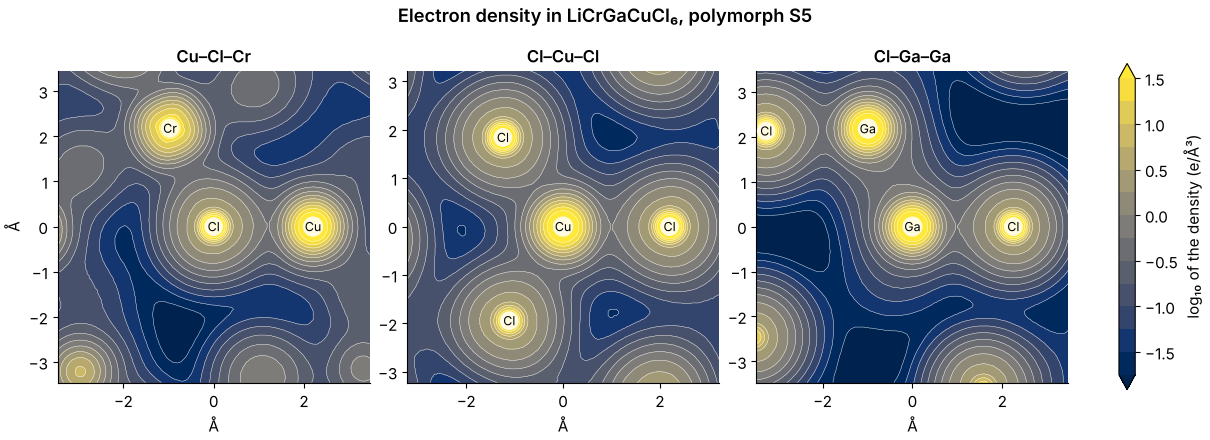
The density of all electrons in planes through Cu–Cl–Cr, Cl–Cu–Cl and Cl–Ga–Ga, with contours a quarter of a decade apart. Atoms within 0.35 Å of a plane are labelled.

The electron localisation function, ELF, is near 1 where electrons pair, 0.5 in a uniform gas, and near 0 between closed shells. It was found from the smooth valence orbitals, as the mean of the two spins', on a grid of 40×40×80 points, so it is only qualitative near a nucleus, and means nothing inside the cores. These are its values along the same lines.

| Share | Ga–Cl | Ga–Ga | Cu–Cl | Cr–Cl | Li–Cl |
| --- | --- | --- | --- | --- | --- |
| 0.25 | 0.11 | 0.16 | 0.09 | 0.60 | 0.11 |
| 0.30 | 0.17 | 0.24 | 0.14 | 0.38 | 0.00 |
| 0.35 | 0.18 | 0.29 | 0.15 | 0.15 | 0.04 |
| 0.40 | 0.19 | 0.44 | 0.13 | 0.08 | 0.23 |
| 0.45 | 0.35 | 0.67 | 0.20 | 0.18 | 0.61 |
| 0.50 | 0.60 | 0.79 | 0.45 | 0.47 | 0.80 |
| 0.55 | 0.77 | 0.69 | 0.69 | 0.74 | 0.85 |
| 0.60 | 0.84 | 0.45 | 0.83 | 0.85 | 0.88 |
| 0.65 | 0.85 | 0.31 | 0.87 | 0.88 | 0.89 |
| 0.70 | 0.84 | 0.25 | 0.86 | 0.87 | 0.89 |
| 0.75 | 0.78 | 0.17 | 0.82 | 0.83 | 0.87 |

| Pair | Mean ELF where the density is least |
| --- | --- |
| Ga–Cl | 0.30 |
| Ga–Ga | 0.79 |
| Cu–Cl | 0.20 |
| Cr–Cl | 0.14 |
| Li–Cl | 0.02 |

Its maxima above 0.6 that lie over 0.45 Å from every nucleus mark bonding pairs, lone pairs, or the closed outer shell of an anion or a cation. One this close to a heavy atom can lie inside its core. In a void with almost no density the function is unreliable. Those over 0.5 Å beyond the nearest atom's covalent radius aren't listed. This is the highest beside each site.

| Nearest site | ELF | Fractional position | Distance (Å) | Next nearest | Its distance (Å) |
| --- | --- | --- | --- | --- | --- |
| Cl5 | 0.92 | 0.575 0.925 0.412 | 0.76 | Cu1 | 2.65 |
| Cl9 | 0.91 | 0.000 0.900 0.638 | 0.76 | Ga1 | 2.55 |
| Cl12 | 0.91 | 0.750 0.425 0.638 | 0.78 | Ga1 | 2.51 |
| Cl8 | 0.91 | 0.200 0.675 0.612 | 0.81 | Ga1 | 2.60 |
| Cl1 | 0.91 | 0.950 0.700 0.425 | 0.82 | Cu1 | 2.54 |
| Cl11 | 0.91 | 0.625 0.575 0.862 | 0.77 | Ga2 | 2.56 |
| Cl10 | 0.91 | 0.225 0.975 0.862 | 0.75 | Ga2 | 2.55 |
| Cl6 | 0.91 | 0.050 0.375 0.875 | 0.79 | Ga2 | 2.59 |
| Cl4 | 0.90 | 0.425 0.425 0.362 | 0.78 | Cr2 | 2.11 |
| Cl3 | 0.90 | 0.400 0.750 0.100 | 0.75 | Cr2 | 2.67 |
| Cl2 | 0.90 | 0.750 0.325 0.150 | 0.80 | Li1 | 2.61 |
| Cl7 | 0.90 | 0.975 0.100 0.150 | 0.77 | Li2 | 2.61 |
| Ga1 | 0.79 | 0.575 0.950 0.750 | 1.23 | Ga2 | 1.27 |
| Cr2 | 0.78 | 0.675 0.700 0.288 | 0.51 | Cl1 | 2.06 |
| Cr1 | 0.78 | 0.350 0.025 0.288 | 0.50 | Cl5 | 2.07 |
| Ga2 | 0.77 | 0.725 0.050 0.762 | 1.22 | Ga1 | 1.36 |

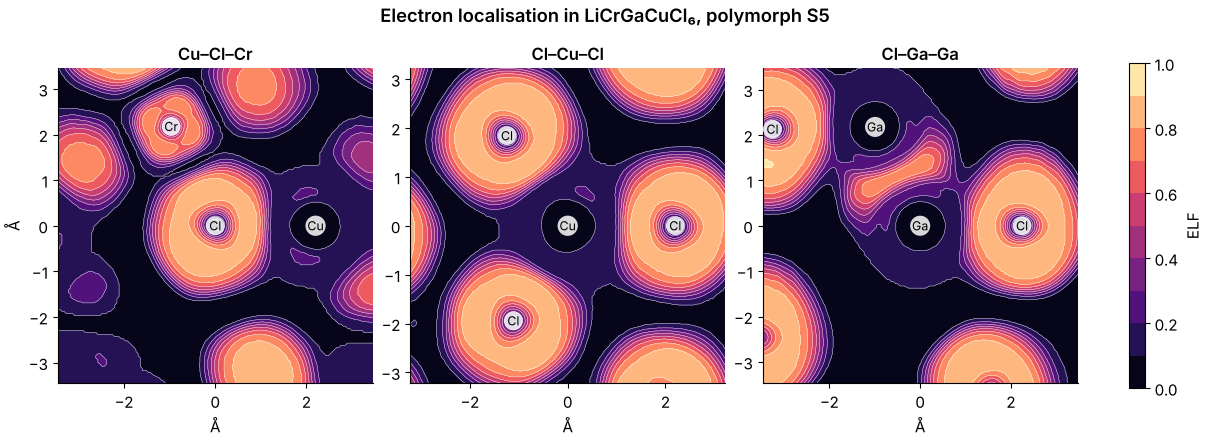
The electron localisation function of the valence electrons in planes through Cu–Cl–Cr, Cl–Cu–Cl and Cl–Ga–Ga. Atoms within 0.35 Å of a plane are labelled, and values inside their cores mean nothing. Any specks or ragged edges where the density is low are numerical noise.

VASP averages an electron's electrostatic energy in the smooth density over a small sphere round each nucleus. Between atoms of one element, a lower energy tends to bind the core electrons more tightly. It isn't a core level, which also feels exchange and correlation, and the true shape of the atom's own shells inside its sphere. So calculated core levels can split by more or less. These are VASP's values in eV, with the atoms in order of atomic number.

```
 average (electrostatic) potential at core
       1 -43.3232       2 -43.2932       3-151.3401       4-151.1315       5-151.4788
       6-151.6367       7-151.8882       8-151.3060       9-151.1476      10-151.2923
      11-151.3127      12-151.3138      13-151.3115      14-151.3253      15 -99.6815
      16 -99.6609      17 -60.6181      18 -60.3403      19-118.6713      20-118.8645
```

| Site | Energy at the core (eV) | Below the element's mean (eV) | Madelung potential of the Bader charges (V) | Of the nominal charges (V) |
| --- | --- | --- | --- | --- |
| Li1 | -43.323 | +0.02 | -8.43 | -9.37 |
| Li2 | -43.293 | -0.02 | -8.44 | -9.39 |
| Cr1 | -99.681 | +0.01 | -11.02 | -12.83 |
| Cr2 | -99.661 | -0.01 | -11.01 | -12.85 |
| Ga1 | -118.671 | -0.10 | -8.23 | -16.19 |
| Ga2 | -118.865 | +0.10 | -7.77 | -15.13 |
| Cu1 | -60.618 | +0.14 | -7.10 | -4.03 |
| Cu2 | -60.340 | -0.14 | -7.72 | -15.64 |
| Cl1 | -151.340 | -0.03 | +6.06 | +17.46 |
| Cl2 | -151.131 | -0.24 | +8.53 | +18.95 |
| Cl3 | -151.479 | +0.11 | +8.41 | +20.01 |
| Cl4 | -151.637 | +0.26 | +6.67 | +17.92 |
| Cl5 | -151.888 | +0.51 | +6.76 | +18.89 |
| Cl6 | -151.306 | -0.07 | +7.09 | +4.33 |
| Cl7 | -151.148 | -0.23 | +8.52 | +18.99 |
| Cl8 | -151.292 | -0.08 | +4.71 | +2.39 |
| Cl9 | -151.313 | -0.06 | +4.78 | +1.93 |
| Cl10 | -151.314 | -0.06 | +7.13 | +4.15 |
| Cl11 | -151.311 | -0.06 | +7.18 | +4.22 |
| Cl12 | -151.325 | -0.05 | +4.81 | +2.13 |

The Madelung potentials are Ewald sums over point charges at the other nuclei. A higher one binds electrons more tightly, but it leaves out the atom's own charge and the shapes of its neighbours, so it need not follow small shifts. Their energy, E = ½ Σ qV, is -3.24 eV per atom with the Bader charges and -6.95 with the nominal ones.

## Thermal expansion and heat capacity of polymorph S5

The phonons here are calculated in the learned interatomic potential that was used for the structure search.

A harmonic crystal doesn't expand. A real one does because its frequencies change with strain, so that straining it can lower the phonons' free energy at the cost of some elastic energy. Two routes are taken. The first expands to first order about the static structure, which gives every direction. The second finds the least of the free energy over several volumes, which also gives the bulk modulus against temperature, but it keeps the static shape of the cell at each volume. Neither includes the change of frequency that the phonons' own amplitudes bring.

### Polymorph S5

The structure (P1, 20 atoms) was taken from DFT and relaxed again in the learned potential, since phonons need a structure at rest in the forces that are used. Its volume went from 22.468 to 22.679 Å³ per atom, a change of 0.9%, and the furthest that an atom moved within the cell was 0.176 Å. The conventional cell is then a = 6.280, b = 6.299 and c = 13.078 Å, with α = 91.6°, β = 90.7° and γ = 118.7°.

The force constants come from moving each of the 20 atoms of the primitive cell by ±0.02 Å along three axes, in a supercell of 2120 atoms whose shortest repeat is 39.3 Å. On a mesh of 12×12×6 wave vectors, which avoids Γ, the frequencies reach 11.42 THz and average 5.28 THz. The lowest is 0.18 THz, so none is imaginary.

The mesh's modes are spread as follows, per atom of the crystal. Each mode is divided among the elements by their shares of its kinetic energy.

| Frequency (THz) | All | Li | Cl | Cr | Cu | Ga |
| --- | --- | --- | --- | --- | --- | --- |
| 0.00 to 0.38 | 0.0020 | 0.0000 | 0.0010 | 0.0003 | 0.0003 | 0.0003 |
| 0.38 to 0.76 | 0.0150 | 0.0002 | 0.0077 | 0.0016 | 0.0030 | 0.0024 |
| 0.76 to 1.14 | 0.0932 | 0.0006 | 0.0276 | 0.0042 | 0.0511 | 0.0097 |
| 1.14 to 1.52 | 0.1520 | 0.0013 | 0.0646 | 0.0082 | 0.0550 | 0.0229 |
| 1.52 to 1.90 | 0.1727 | 0.0015 | 0.0783 | 0.0103 | 0.0596 | 0.0230 |
| 1.90 to 2.28 | 0.1698 | 0.0021 | 0.1156 | 0.0165 | 0.0212 | 0.0144 |
| 2.28 to 2.67 | 0.1666 | 0.0026 | 0.1153 | 0.0183 | 0.0169 | 0.0135 |
| 2.67 to 3.05 | 0.1307 | 0.0041 | 0.0864 | 0.0176 | 0.0135 | 0.0091 |
| 3.05 to 3.43 | 0.1487 | 0.0046 | 0.0968 | 0.0212 | 0.0076 | 0.0185 |
| 3.43 to 3.81 | 0.1620 | 0.0049 | 0.0991 | 0.0253 | 0.0054 | 0.0273 |
| 3.81 to 4.19 | 0.1175 | 0.0085 | 0.0783 | 0.0108 | 0.0009 | 0.0190 |
| 4.19 to 4.57 | 0.0853 | 0.0059 | 0.0648 | 0.0076 | 0.0006 | 0.0063 |
| 4.57 to 4.95 | 0.1346 | 0.0037 | 0.1020 | 0.0249 | 0.0016 | 0.0024 |
| 4.95 to 5.33 | 0.0715 | 0.0025 | 0.0523 | 0.0148 | 0.0014 | 0.0006 |
| 5.33 to 5.71 | 0.0285 | 0.0041 | 0.0226 | 0.0008 | 0.0005 | 0.0004 |
| 5.71 to 6.09 | 0.1266 | 0.0355 | 0.0820 | 0.0029 | 0.0043 | 0.0020 |
| 6.09 to 6.47 | 0.1469 | 0.0286 | 0.1012 | 0.0026 | 0.0096 | 0.0048 |
| 6.47 to 6.85 | 0.0543 | 0.0144 | 0.0341 | 0.0008 | 0.0024 | 0.0025 |
| 6.85 to 7.24 | 0.1269 | 0.0304 | 0.0753 | 0.0033 | 0.0119 | 0.0060 |
| 7.24 to 7.62 | 0.1348 | 0.0242 | 0.0742 | 0.0026 | 0.0161 | 0.0178 |
| 7.62 to 8.00 | 0.0756 | 0.0121 | 0.0567 | 0.0027 | 0.0031 | 0.0009 |
| 8.00 to 8.38 | 0.0850 | 0.0371 | 0.0403 | 0.0040 | 0.0027 | 0.0009 |
| 8.38 to 8.76 | 0.0804 | 0.0161 | 0.0448 | 0.0087 | 0.0083 | 0.0025 |
| 8.76 to 9.14 | 0.0765 | 0.0108 | 0.0433 | 0.0160 | 0.0017 | 0.0048 |
| 9.14 to 9.52 | 0.0866 | 0.0087 | 0.0507 | 0.0145 | 0.0006 | 0.0121 |
| 9.52 to 9.90 | 0.1038 | 0.0138 | 0.0502 | 0.0269 | 0.0004 | 0.0126 |
| 9.90 to 10.28 | 0.1338 | 0.0141 | 0.0706 | 0.0242 | 0.0002 | 0.0248 |
| 10.28 to 10.66 | 0.0653 | 0.0063 | 0.0361 | 0.0078 | 0.0001 | 0.0150 |
| 10.66 to 11.04 | 0.0036 | 0.0003 | 0.0020 | 0.0004 | 0.0000 | 0.0009 |
| 11.04 to 11.42 | 0.0500 | 0.0010 | 0.0262 | 0.0000 | 0.0001 | 0.0227 |

#### Heat capacity and entropy

With x = hν/kT, a mode adds k·x²eˣ/(eˣ − 1)² to the heat capacity, k[x/(eˣ − 1) − ln(1 − e⁻ˣ)] to the entropy, and hν/2 + kT ln(1 − e⁻ˣ) to the free energy. These are averaged over the mesh, and given per atom. The mean square frequency is 36.76 THz², which corresponds to a Debye temperature of (h/k)·√(5⟨ν²⟩/3) = 376 K.

| T (K) | Free energy (meV) | Energy (meV) | Entropy (k) | Cv (k) | Cv (J/(g K)) |
| --- | --- | --- | --- | --- | --- |
| 0 | 32.78 | 32.78 | 0.0000 | 0.0000 | 0.0000 |
| 30 | 32.58 | 33.23 | 0.2504 | 0.5047 | 0.1036 |
| 40 | 32.29 | 33.77 | 0.4294 | 0.7483 | 0.1537 |
| 50 | 31.84 | 34.52 | 0.6208 | 0.9726 | 0.1997 |
| 75 | 29.98 | 37.15 | 1.1101 | 1.4554 | 0.2988 |
| 100 | 27.07 | 40.71 | 1.5827 | 1.8305 | 0.3759 |
| 125 | 23.18 | 44.97 | 2.0226 | 2.1076 | 0.4328 |
| 150 | 18.38 | 49.73 | 2.4255 | 2.3079 | 0.4739 |
| 200 | 6.37 | 60.28 | 3.1277 | 2.5597 | 0.5256 |
| 250 | −8.41 | 71.63 | 3.7153 | 2.7000 | 0.5544 |
| 300 | −25.52 | 83.46 | 4.2156 | 2.7841 | 0.5717 |
| 350 | −44.64 | 95.58 | 4.6491 | 2.8379 | 0.5827 |
| 400 | −65.51 | 107.89 | 5.0306 | 2.8740 | 0.5902 |
| 450 | −87.93 | 120.33 | 5.3707 | 2.8995 | 0.5954 |
| 500 | −111.74 | 132.87 | 5.6772 | 2.9180 | 0.5992 |
| 600 | −163.03 | 158.13 | 6.2115 | 2.9425 | 0.6042 |
| 700 | −218.57 | 183.56 | 6.6663 | 2.9575 | 0.6073 |
| 800 | −277.75 | 209.09 | 7.0619 | 2.9673 | 0.6093 |
| 900 | −340.15 | 234.69 | 7.4118 | 2.9741 | 0.6107 |
| 1000 | −405.39 | 260.34 | 7.7255 | 2.9790 | 0.6117 |

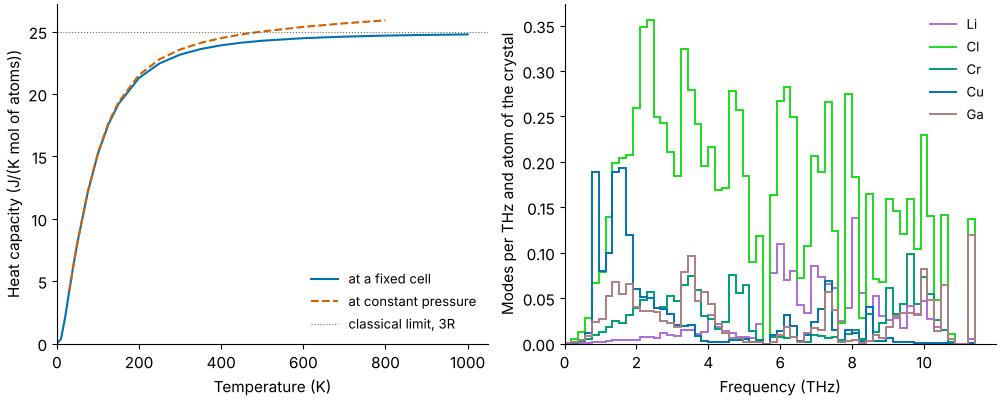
The lattice's heat capacity in S5 (left), and the density of the phonons from which it comes, divided among the elements by their shares of each mode's kinetic energy (right). The curve at constant pressure ends before the strain from warming passes 1.7% in the mean or 3% in one direction.

#### Stiffness

The cell was strained by ±0.6% in each of the six Voigt directions, with shears as engineering strains, and its atoms were relaxed each time. x, y and z are the Cartesian axes in which the conventional cell's unit vectors are a = (1.000, 0.000, 0.000), b = (−0.480, 0.877, 0.000), c = (−0.012, −0.039, 0.999). Stresses are in GPa, and positive in tension.

| Strain | xx | yy | zz | yz | xz | xy | Energy (meV/atom) | Largest shift (Å) |
| --- | --- | --- | --- | --- | --- | --- | --- | --- |
| +xx | 0.265 | 0.110 | 0.067 | 0.000 | −0.004 | −0.020 | 0.114 | 0.030 |
| −xx | −0.277 | −0.118 | −0.070 | −0.001 | 0.003 | 0.020 | 0.117 | 0.034 |
| +yy | 0.112 | 0.248 | 0.072 | 0.003 | −0.001 | 0.003 | 0.106 | 0.021 |
| −yy | −0.117 | −0.264 | −0.076 | −0.002 | 0.001 | −0.004 | 0.111 | 0.021 |
| +zz | 0.066 | 0.070 | 0.214 | 0.002 | −0.007 | −0.002 | 0.092 | 0.021 |
| −zz | −0.071 | −0.077 | −0.230 | −0.002 | 0.008 | 0.001 | 0.097 | 0.016 |
| +yz | −0.001 | 0.003 | 0.001 | 0.040 | −0.006 | 0.003 | 0.017 | 0.019 |
| −yz | 0.001 | −0.003 | −0.003 | −0.039 | 0.006 | −0.003 | 0.017 | 0.019 |
| +xz | −0.004 | −0.001 | −0.009 | −0.006 | 0.035 | −0.002 | 0.015 | 0.015 |
| −xz | 0.005 | 0.000 | 0.006 | 0.006 | −0.037 | 0.002 | 0.016 | 0.014 |
| +xy | −0.021 | 0.003 | −0.002 | 0.004 | −0.002 | 0.086 | 0.036 | 0.015 |
| −xy | 0.020 | −0.004 | 0.002 | −0.004 | 0.002 | −0.087 | 0.037 | 0.015 |

Each column of the stiffness is the difference between two such stresses over 0.012. So C₁₁ = (0.265 − (−0.277))/0.012 = 45.2 GPa. Making the matrix symmetric and giving it the relaxed structure's symmetry changes no entry by more than 0.1 GPa.

| C (GPa) | xx | yy | zz | yz | xz | xy |
| --- | --- | --- | --- | --- | --- | --- |
| xx | 45.2 | 19.0 | 11.4 | 0.0 | −0.7 | −3.4 |
| yy | 19.0 | 42.6 | 12.3 | 0.4 | −0.1 | 0.6 |
| zz | 11.4 | 12.3 | 37.0 | 0.3 | −1.3 | −0.3 |
| yz | 0.0 | 0.4 | 0.3 | 6.6 | −1.0 | 0.6 |
| xz | −0.7 | −0.1 | −1.3 | −1.0 | 6.0 | −0.3 |
| xy | −3.4 | 0.6 | −0.3 | 0.6 | −0.3 | 14.4 |

Its least eigenvalue is 5.2 GPa, so it resists every strain. Its inverse is the compliance S, and one over the sum of S's upper left nine entries is the static bulk modulus under even pressure, 22.7 GPa.

#### Grüneisen parameters

The force constants were calculated again in each of the twelve strained cells. A mode with eigenvector e and angular frequency ω then has γᵢ = −⟨e|∂D/∂εᵢ|e⟩/(2ω²) = −∂ln ω/∂εᵢ, where D is the dynamical matrix, and its volume parameter is the mean of γ along x, y and z. The optical modes at Γ are these. Modes within 0.005 THz share their mean. No separate long-range electric term is added to the phonons, so the splitting of longitudinal from transverse optical modes is missing at Γ and rough near it.

| Mode | THz | Mostly | γ xx | γ yy | γ zz | γ volume |
| --- | --- | --- | --- | --- | --- | --- |
| 4 | 0.64 | Cl 60% | −7.03 | −0.13 | 4.78 | −0.79 |
| 5 | 0.95 | Cl 55% | 1.93 | −0.81 | 4.86 | 1.99 |
| 6 | 1.12 | Cu 86% | −2.71 | −0.25 | 1.67 | −0.43 |
| 7 | 1.24 | Cl 54% | 0.47 | 0.59 | 2.74 | 1.26 |
| 8 | 1.31 | Cl 54% | 1.81 | 1.15 | 4.07 | 2.35 |
| 9 | 1.69 | Cu 78% | −1.37 | −0.60 | −0.66 | −0.88 |
| 10 | 1.90 | Cl 83% | −1.12 | 0.17 | 1.65 | 0.23 |
| 11 | 2.02 | Cl 82% | 1.03 | −0.68 | 1.27 | 0.54 |
| 12 | 2.19 | Cl 68% | 1.14 | 0.46 | 3.15 | 1.58 |
| 13 | 2.42 | Cl 65% | 0.80 | 0.77 | 2.48 | 1.35 |
| 14 | 2.48 | Cl 50% | 1.07 | 1.10 | 2.92 | 1.70 |
| 15 | 2.60 | Cl 63% | 0.92 | 0.90 | 0.44 | 0.75 |
| 16 | 2.71 | Cl 64% | 0.74 | 0.83 | 0.76 | 0.78 |
| 17 | 3.05 | Cl 60% | 0.50 | 0.24 | 0.48 | 0.41 |
| 18 | 3.12 | Cl 45% | 1.11 | 0.70 | 0.09 | 0.63 |
| 19 | 3.29 | Cl 72% | 0.92 | 1.09 | 0.43 | 0.81 |
| 20 | 3.31 | Cl 58% | 0.92 | 1.27 | 0.68 | 0.96 |
| 21 | 3.38 | Cl 62% | 0.57 | 0.62 | 0.50 | 0.57 |
| 22 | 3.56 | Cl 61% | 0.94 | 0.81 | 0.61 | 0.78 |
| 23 | 3.64 | Cl 53% | 0.29 | 0.58 | 0.58 | 0.48 |
| 24 | 3.75 | Cl 83% | 1.48 | 2.21 | 1.62 | 1.77 |
| 25 | 3.99 | Cl 62% | 0.71 | 0.90 | 0.36 | 0.66 |
| 26 | 4.07 | Cl 76% | 1.00 | 0.53 | 0.53 | 0.69 |
| 27 | 4.29 | Cl 65% | 0.78 | 0.45 | 0.13 | 0.45 |
| 28 | 4.36 | Cl 72% | 0.06 | 0.25 | 0.98 | 0.43 |
| 29 | 4.51 | Cl 76% | 0.55 | 0.80 | 0.25 | 0.53 |
| 30 | 4.66 | Cl 79% | 0.29 | 0.54 | 1.16 | 0.66 |
| 31 | 4.81 | Cl 64% | 0.65 | 1.56 | 1.06 | 1.09 |
| 32 | 5.08 | Cl 66% | 0.96 | 1.99 | 0.79 | 1.24 |
| 33 | 5.50 | Cl 60% | 1.49 | 2.69 | 1.49 | 1.89 |
| 34 | 5.79 | Cl 82% | 1.42 | 0.72 | 0.60 | 0.91 |
| 35 | 5.93 | Cl 59% | 1.70 | 2.80 | 1.04 | 1.85 |
| 36 | 5.98 | Cl 84% | 1.71 | 2.20 | 0.50 | 1.47 |
| 37 | 6.05 | Cl 75% | 1.21 | 1.78 | 0.85 | 1.28 |
| 38 | 6.17 | Cl 63% | 1.81 | 1.74 | 1.18 | 1.57 |
| 39 | 6.40 | Cl 66% | 1.34 | 2.19 | 1.12 | 1.55 |
| 40 | 6.96 | Li 73% | 2.09 | 1.43 | 1.78 | 1.77 |
| 41 | 7.10 | Cl 60% | 1.06 | 1.33 | 0.12 | 0.84 |
| 42 | 7.20 | Cl 54% | 0.76 | 1.26 | 0.58 | 0.86 |
| 43 | 7.25 | Cl 57% | 1.57 | 0.80 | −0.17 | 0.74 |
| 44 | 7.35 | Cl 59% | 1.05 | 0.75 | 0.57 | 0.79 |
| 45 | 7.53 | Cl 89% | 1.09 | 0.67 | 0.46 | 0.74 |
| 46 | 7.81 | Cl 52% | 1.42 | 1.17 | 0.93 | 1.17 |
| 47 | 8.06 | Cl 90% | 0.85 | 0.50 | 0.44 | 0.60 |
| 48 | 8.12 | Li 63% | 0.91 | 0.72 | 1.23 | 0.95 |
| 49 | 8.48 | Cl 58% | 1.02 | 0.76 | 0.48 | 0.75 |
| 50 | 8.77 | Cl 59% | 0.63 | 0.99 | 0.17 | 0.60 |
| 51 | 9.02 | Cl 60% | 0.83 | 0.60 | 0.37 | 0.60 |
| 52 | 9.29 | Cl 61% | 0.65 | 0.43 | 0.41 | 0.50 |
| 53 | 9.35 | Cl 61% | 0.60 | 0.35 | 0.31 | 0.42 |
| 54 | 9.53 | Cl 47% | 0.55 | 0.51 | 0.42 | 0.49 |
| 55 | 9.65 | Cl 51% | 1.26 | 0.26 | 0.39 | 0.64 |
| 56 | 9.87 | Cl 41% | 0.63 | 0.54 | 0.35 | 0.51 |
| 57 | 9.88 | Cl 58% | 0.61 | 0.67 | 0.61 | 0.63 |
| 58 | 10.00 | Cl 70% | 0.72 | 0.71 | 0.63 | 0.69 |
| 59 | 10.38 | Cr 44% | 0.92 | 0.54 | 0.28 | 0.58 |
| 60 | 11.41 | Cl 52% | 0.44 | 0.43 | 0.28 | 0.39 |

Over the whole mesh, with the branches numbered by frequency at each wave vector:

| Branch | Range (THz) | Mean γ | Its standard deviation | Heat capacity at 300 K (k) | Mostly |
| --- | --- | --- | --- | --- | --- |
| 1 | 0.18 to 0.96 | −0.19 | 0.96 | 0.998 | Cu 67% |
| 2 | 0.22 to 1.36 | 1.54 | 0.45 | 0.997 | Cl 43% |
| 3 | 0.35 to 1.46 | 1.17 | 0.53 | 0.997 | Cl 43% |
| 4 | 0.68 to 1.52 | 0.85 | 0.77 | 0.996 | Cu 41% |
| 5 | 0.85 to 1.63 | 0.88 | 0.72 | 0.996 | Cu 42% |
| 6 | 1.09 to 1.71 | 1.10 | 0.61 | 0.995 | Cl 44% |
| 7 | 1.22 to 1.80 | 1.11 | 0.44 | 0.994 | Cl 47% |
| 8 | 1.33 to 1.89 | 0.85 | 0.39 | 0.994 | Cl 48% |
| 9 | 1.65 to 2.03 | 0.91 | 0.46 | 0.993 | Cl 48% |
| 10 | 1.90 to 2.16 | 0.89 | 0.33 | 0.991 | Cl 65% |
| 11 | 2.00 to 2.22 | 0.94 | 0.22 | 0.990 | Cl 72% |
| 12 | 2.08 to 2.37 | 1.00 | 0.23 | 0.989 | Cl 71% |
| 13 | 2.16 to 2.44 | 1.08 | 0.18 | 0.989 | Cl 70% |
| 14 | 2.32 to 2.52 | 1.16 | 0.17 | 0.988 | Cl 69% |
| 15 | 2.38 to 2.65 | 0.99 | 0.23 | 0.986 | Cl 67% |
| 16 | 2.50 to 2.76 | 0.98 | 0.16 | 0.985 | Cl 69% |
| 17 | 2.70 to 3.07 | 0.98 | 0.24 | 0.983 | Cl 66% |
| 18 | 2.82 to 3.14 | 0.88 | 0.17 | 0.982 | Cl 66% |
| 19 | 2.94 to 3.29 | 0.85 | 0.16 | 0.980 | Cl 67% |
| 20 | 3.19 to 3.39 | 0.69 | 0.10 | 0.977 | Cl 69% |
| 21 | 3.27 to 3.50 | 0.70 | 0.12 | 0.976 | Cl 61% |
| 22 | 3.39 to 3.56 | 0.66 | 0.11 | 0.975 | Cl 58% |
| 23 | 3.50 to 3.71 | 0.76 | 0.14 | 0.973 | Cl 57% |
| 24 | 3.59 to 3.77 | 0.92 | 0.26 | 0.972 | Cl 68% |
| 25 | 3.74 to 4.07 | 0.54 | 0.13 | 0.969 | Cl 67% |
| 26 | 3.80 to 4.22 | 0.67 | 0.18 | 0.966 | Cl 66% |
| 27 | 4.02 to 4.31 | 0.57 | 0.13 | 0.964 | Cl 68% |
| 28 | 4.25 to 4.60 | 0.76 | 0.26 | 0.960 | Cl 78% |
| 29 | 4.45 to 4.77 | 0.97 | 0.23 | 0.956 | Cl 76% |
| 30 | 4.61 to 4.84 | 0.83 | 0.22 | 0.954 | Cl 74% |
| 31 | 4.76 to 4.93 | 0.89 | 0.20 | 0.951 | Cl 78% |
| 32 | 4.98 to 5.15 | 1.31 | 0.13 | 0.947 | Cl 70% |
| 33 | 5.12 to 5.51 | 1.28 | 0.20 | 0.941 | Cl 80% |
| 34 | 5.75 to 5.93 | 1.63 | 0.50 | 0.930 | Cl 63% |
| 35 | 5.89 to 6.03 | 1.70 | 0.34 | 0.928 | Cl 62% |
| 36 | 5.99 to 6.18 | 1.34 | 0.25 | 0.924 | Cl 71% |
| 37 | 6.06 to 6.31 | 1.27 | 0.29 | 0.922 | Cl 68% |
| 38 | 6.18 to 6.42 | 1.29 | 0.25 | 0.919 | Cl 69% |
| 39 | 6.38 to 6.89 | 1.42 | 0.30 | 0.915 | Cl 62% |
| 40 | 6.69 to 7.08 | 0.98 | 0.28 | 0.905 | Cl 67% |
| 41 | 6.81 to 7.12 | 1.12 | 0.37 | 0.903 | Cl 58% |
| 42 | 7.01 to 7.26 | 1.05 | 0.24 | 0.898 | Cl 58% |
| 43 | 7.17 to 7.34 | 0.85 | 0.17 | 0.894 | Cl 60% |
| 44 | 7.31 to 7.48 | 0.82 | 0.17 | 0.891 | Cl 54% |
| 45 | 7.47 to 7.78 | 1.00 | 0.17 | 0.886 | Cl 49% |
| 46 | 7.81 to 8.01 | 0.78 | 0.12 | 0.877 | Cl 79% |
| 47 | 7.90 to 8.10 | 0.70 | 0.11 | 0.874 | Cl 76% |
| 48 | 8.12 to 8.29 | 0.97 | 0.04 | 0.869 | Li 61% |
| 49 | 8.42 to 8.48 | 0.70 | 0.10 | 0.860 | Cl 61% |
| 50 | 8.51 to 8.92 | 0.81 | 0.08 | 0.852 | Cl 49% |
| 51 | 8.91 to 9.16 | 0.57 | 0.07 | 0.843 | Cl 58% |
| 52 | 9.11 to 9.34 | 0.50 | 0.03 | 0.838 | Cl 62% |
| 53 | 9.30 to 9.59 | 0.52 | 0.03 | 0.830 | Cl 55% |
| 54 | 9.54 to 9.75 | 0.53 | 0.04 | 0.824 | Cl 47% |
| 55 | 9.62 to 9.98 | 0.52 | 0.04 | 0.818 | Cl 49% |
| 56 | 9.81 to 10.05 | 0.56 | 0.06 | 0.812 | Cl 54% |
| 57 | 9.89 to 10.20 | 0.57 | 0.05 | 0.809 | Cl 54% |
| 58 | 10.04 to 10.50 | 0.47 | 0.05 | 0.802 | Cl 48% |
| 59 | 10.37 to 10.76 | 0.49 | 0.04 | 0.792 | Cl 59% |
| 60 | 11.38 to 11.42 | 0.38 | 0.00 | 0.764 | Cl 52% |

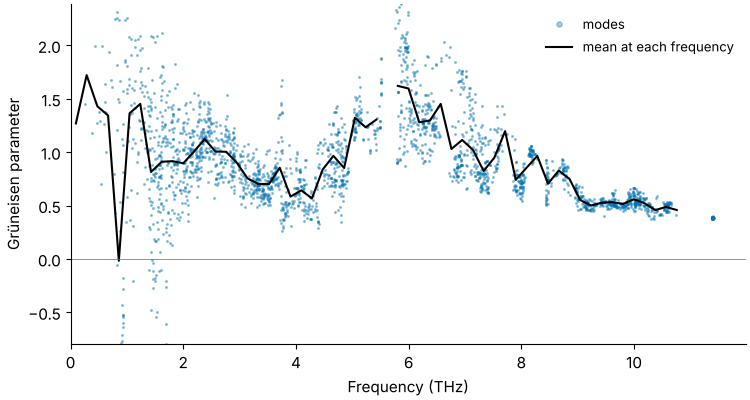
The volume Grüneisen parameters of 2,500 modes of S5 picked at random from the mesh, of which 27 lie outside the plot. A positive one softens as the crystal swells. Modes with a negative one hold 1.9% of the heat capacity at 300 K.

#### Expansion to first order

Warming at a fixed cell builds up a thermal pressure, positive in compression, whose slope with temperature is Σ c·γᵢ/V over the modes, where c is a mode's heat capacity. Letting the cell yield turns that into α = S·Σ c·γ/V. At 300 K, Cv = 2.7841 k per atom and V = 22.679 Å³ per atom, so Cv/V = 1.6949 MPa/K.

| Direction | γ, weighted by heat capacity | Thermal pressure's slope (MPa/K) | α (10⁻⁶/K) |
| --- | --- | --- | --- |
| xx | 0.854 | 1.448 | 15.72 |
| yy | 0.984 | 1.668 | 24.69 |
| zz | 0.839 | 1.422 | 25.60 |
| yz | 0.002 | 0.003 | −2.42 |
| xz | −0.013 | −0.021 | 4.06 |
| xy | 0.027 | 0.046 | 6.66 |

The first three add up to a volume coefficient of 66.0×10⁻⁶/K, and the shears are engineering strains. The tensor's principal values are 14.2, 25.4, 26.4×10⁻⁶/K. Zero-point motion alone swells the static cell by 0.82% in volume. The heat capacity at constant pressure adds T·V·α·C·α, which is 0.0496 k per atom at 300 K.

| T (K) | γ = αBV/Cv | α along a (10⁻⁶/K) | along b | along c | α volume | Volume over the static one (%) | Cp (J/(K mol of atoms)) |
| --- | --- | --- | --- | --- | --- | --- | --- |
| 30 | 0.971 | 0.08 | 3.06 | 8.67 | 13.14 | 0.834 | 4.198 |
| 40 | 0.956 | 1.23 | 4.37 | 11.60 | 19.18 | 0.850 | 6.227 |
| 50 | 0.948 | 2.48 | 5.72 | 13.90 | 24.73 | 0.872 | 8.097 |
| 75 | 0.938 | 5.66 | 9.19 | 17.90 | 36.60 | 0.949 | 12.133 |
| 100 | 0.926 | 8.41 | 12.18 | 20.41 | 45.46 | 1.053 | 15.286 |
| 125 | 0.915 | 10.52 | 14.43 | 22.05 | 51.71 | 1.174 | 17.630 |
| 150 | 0.906 | 12.06 | 16.05 | 23.17 | 56.08 | 1.310 | 19.338 |
| 200 | 0.895 | 13.99 | 18.06 | 24.51 | 61.40 | 1.605 | 21.520 |
| 250 | 0.888 | 15.07 | 19.16 | 25.23 | 64.30 | 1.920 | 22.775 |
| 300 | 0.884 | 15.72 | 19.82 | 25.65 | 66.01 | 2.246 | 23.561 |
| 350 | 0.882 | 16.13 | 20.24 | 25.92 | 67.09 | 2.579 | 24.092 |
| 400 | 0.880 | 16.40 | 20.52 | 26.10 | 67.82 | 2.916 | 24.476 |
| 450 | 0.879 | 16.60 | 20.71 | 26.22 | 68.33 | 3.256 | 24.770 |
| 500 | 0.878 | 16.74 | 20.85 | 26.31 | 68.70 | 3.599 | 25.005 |
| 600 | 0.877 | 16.93 | 21.04 | 26.43 | 69.19 | 4.289 | 25.370 |
| 700 | 0.876 | 17.04 | 21.16 | 26.51 | 69.48 | 4.982 | 25.655 |
| 800 | 0.876 | 17.12 | 21.23 | 26.56 | 69.68 | 5.678 | 25.896 |

Under 30 K the mesh is too coarse for the few modes that count. By 900 K the strain from warming has passed 1.7% in the mean or 3% in one direction, and a theory of first order gives no value.

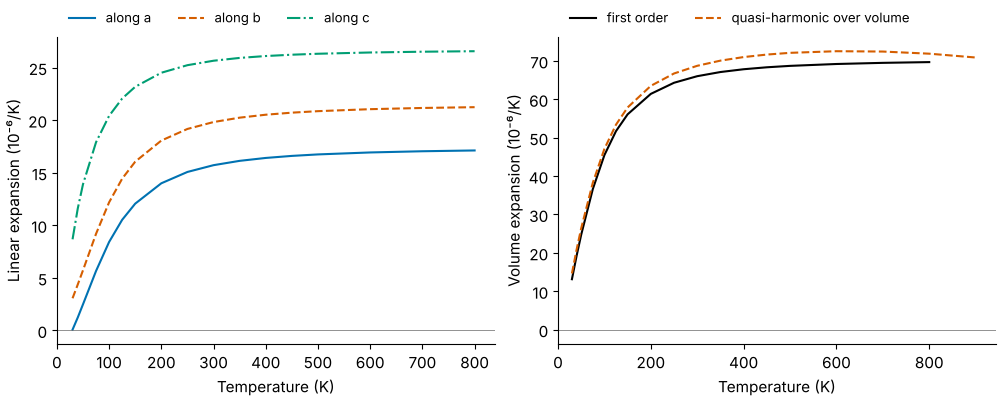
The coefficients of thermal expansion of S5, along the conventional cell's axes to first order (left) and of its volume (right). The first-order curves end before the strain from warming passes 1.7% in the mean or 3% in one direction. The quasi-harmonic curve ends where its least free energy leaves the volumes in the fit, or at 1,000 K.

#### The quasi-harmonic approximation over volume

At each of these volumes the cell's shape and the atoms were relaxed in the static potential, and the phonons were calculated again. Energies are in meV per atom, the static one being measured from the static minimum.

| Change (%) | Volume (Å³/atom) | Static energy | Static pressure (GPa) | Lowest mode (THz) | Mean (THz) | Phonons' free energy at 0 K | 300 K | 600 K | 900 K | In the fit |
| --- | --- | --- | --- | --- | --- | --- | --- | --- | --- | --- |
| −3.5 | 21.885 | 2.17 | 0.919 | 0.18 | 5.449 | 33.80 | −22.83 | −157.91 | −332.54 | yes |
| −2.0 | 22.225 | 0.68 | 0.495 | 0.18 | 5.374 | 33.34 | −24.03 | −160.19 | −335.92 | yes |
| −1.0 | 22.452 | 0.17 | 0.237 | 0.18 | 5.328 | 33.05 | −24.79 | −161.64 | −338.07 | yes |
| 0.0 | 22.679 | 0.00 | 0.000 | 0.18 | 5.284 | 32.78 | −25.52 | −163.03 | −340.15 | yes |
| 1.0 | 22.906 | 0.16 | −0.217 | 0.17 | 5.242 | 32.52 | −26.24 | −164.41 | −342.19 | yes |
| 2.0 | 23.132 | 0.60 | −0.412 | 0.17 | 5.204 | 32.28 | −26.94 | −165.76 | −344.21 | yes |
| 3.5 | 23.473 | 1.74 | −0.647 | 0.16 | 5.159 | 32.00 | −27.78 | −167.37 | −346.60 | yes |
| 5.0 | 23.813 | 3.35 | −0.846 | 0.16 | 5.115 | 31.73 | −28.69 | −169.12 | −349.22 | yes |
| 7.0 | 24.266 | 6.02 | −1.024 | 0.13 | 5.073 | 31.47 | −29.76 | −171.22 | −352.34 | yes |
| 9.5 | 24.833 | 9.76 | −1.040 | 0.27i | 5.064 | 31.41 | −30.21 | −172.04 | −353.51 | no |

Modes that are imaginary or under 0.1 THz are left out of the sums, and take their entropy with them. So the fit uses the longest run of volumes round the static one in which a real lowest mode keeps a third of its frequency, the share that is left out changes by under 0.05%, the cell relaxed, and the results lie on smooth curves.

The static energy is fitted by a third-order Birch–Murnaghan curve, which gives the calculated pressures within 0.03 GPa, and the phonons' free energy by a parabola, which misses it at 300 K by at most 0.053 meV per atom. Their sum F is least at the equilibrium volume. There B = V·∂²F/∂V², α = (∂s/∂V)/B with s the entropy, and Cp = Cv + T·V·B·α².

| T (K) | Volume (Å³/atom) | B (GPa) | α volume (10⁻⁶/K) | The same to first order | Cp (J/(K mol of atoms)) |
| --- | --- | --- | --- | --- | --- |
| 0 | 22.8525 | 22.1 | 0.0 | 0.0 | 0.000 |
| 50 | 22.8656 | 21.9 | 26.4 | 24.7 | 8.167 |
| 75 | 22.8846 | 21.7 | 38.3 | 36.6 | 12.220 |
| 100 | 22.9090 | 21.5 | 47.1 | 45.5 | 15.376 |
| 125 | 22.9382 | 21.3 | 53.4 | 51.7 | 17.716 |
| 150 | 22.9698 | 21.1 | 57.9 | 56.1 | 19.417 |
| 200 | 23.0400 | 20.6 | 63.5 | 61.4 | 21.582 |
| 250 | 23.1156 | 20.2 | 66.7 | 64.3 | 22.820 |
| 300 | 23.1936 | 19.8 | 68.7 | 66.0 | 23.589 |
| 350 | 23.2746 | 19.4 | 70.1 | 67.1 | 24.105 |
| 400 | 23.3567 | 19.0 | 71.0 | 67.8 | 24.472 |
| 450 | 23.4401 | 18.6 | 71.6 | 68.3 | 24.747 |
| 500 | 23.5246 | 18.2 | 72.1 | 68.7 | 24.962 |
| 600 | 23.6954 | 17.6 | 72.5 | 69.2 | 25.280 |
| 700 | 23.8681 | 17.0 | 72.4 | 69.5 | 25.505 |
| 800 | 24.0407 | 16.4 | 71.9 | 69.7 | 25.673 |
| 900 | 24.2128 | 16.0 | 70.9 | none | 25.798 |

By 1000 K the least free energy has left the volumes in the fit, and no value is given.

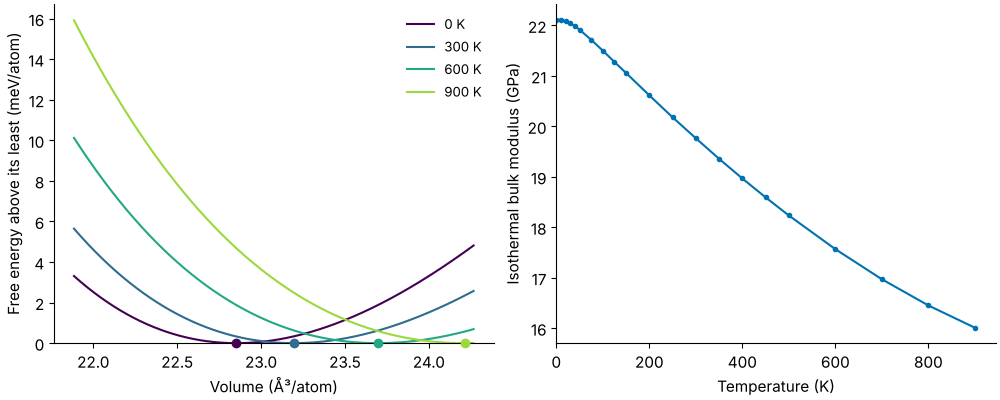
The fitted quasi-harmonic free energy of S5 against volume, each curve measured from its own lowest value, with a dot on each minimum that lies inside the range (left). The bulk modulus is the curvature at the minimum (right).

#### Error bars

The first-order calculation was repeated with a supercell of 780 atoms, a mesh of 10×10×4 and strains of ±1.0%. Its lowest mode is 0.23 THz. At 300 K the two runs give the following.

| Run | α along a (10⁻⁶/K) | along b | along c | α volume | γ = αBV/Cv | Static B (GPa) | Cp (J/(K mol of atoms)) | Entropy (J/(K mol of atoms)) |
| --- | --- | --- | --- | --- | --- | --- | --- | --- |
| Main | 15.72 | 19.82 | 25.65 | 66.01 | 0.88 | 22.70 | 23.56 | 35.05 |
| Repeated | 15.48 | 20.03 | 26.06 | 66.41 | 0.89 | 22.68 | 23.56 | 35.05 |

The fit over volume was repeated without an outer volume.

| Fit | B (GPa) | α volume (10⁻⁶/K) |
| --- | --- | --- |
| All volumes | 19.76 | 68.72 |
| Without the smallest | 19.89 | 68.33 |
| Without the largest | 20.39 | 66.03 |

| Value | Source | Arithmetic | Change |
| --- | --- | --- | --- |
| Volume expansion, first order (10⁻⁶/K) | supercell, mesh and strain | 66.41 − 66.01 | 0.40 |
| Volume expansion, first order (10⁻⁶/K) | the two theories | 68.72 − 66.01 | 2.71 |
| Volume expansion, quasi-harmonic over volume (10⁻⁶/K) | the two theories | 66.01 − 68.72 | −2.71 |
| Volume expansion, quasi-harmonic over volume (10⁻⁶/K) | the fit's range | 66.03 − 68.72 | −2.69 |
| Grüneisen parameter, αBV/Cv | supercell, mesh and strain | 0.89 − 0.88 | 0.01 |
| Grüneisen parameter, αBV/Cv | the two theories | 2.71 × 0.0134, which is BV/Cv in 10⁶ K | 0.04 |
| Cp (J/(K mol of atoms)) | supercell, mesh and strain | 23.56 − 23.56 | 0.00 |
| Cp (J/(K mol of atoms)) | the expansion's bar | 2 × 2.74/66.01 × 0.41, which is Cp − Cv | 0.03 |
| Vibrational entropy (J/(K mol of atoms)) | supercell, mesh and strain | 35.05 − 35.05 | 0.00 |
| Static bulk modulus (GPa) | supercell, mesh and strain | 22.68 − 22.70 | −0.02 |
| Bulk modulus, quasi-harmonic over volume (GPa) | the fit's range | 20.39 − 19.76 | 0.63 |

A value's bar is the root of the sum of the squares of its changes, and at least one in the last place that is printed.

### The polymorph's values

| At 300 K | Value | Error bar | The bar covers |
| --- | --- | --- | --- |
| Volume expansion, first order (10⁻⁶/K) | 66.0 | ±2.7 | supercell, mesh and strain; the two theories |
| Volume expansion, quasi-harmonic over volume (10⁻⁶/K) | 68.7 | ±3.8 | the two theories; the fit's range |
| Grüneisen parameter, αBV/Cv | 0.88 | ±0.04 | supercell, mesh and strain; the two theories |
| Cp (J/(K mol of atoms)) | 23.56 | ±0.03 | supercell, mesh and strain; the expansion's bar |
| Vibrational entropy (J/(K mol of atoms)) | 35.05 | ±0.01 | supercell, mesh and strain |
| Static bulk modulus (GPa) | 22.7 | ±0.1 | supercell, mesh and strain |
| Bulk modulus, quasi-harmonic over volume (GPa) | 19.8 | ±0.6 | the fit's range |
| Cp (J/(g K)) | 0.582 | ±0.001 | supercell, mesh and strain; the expansion's bar |
| Debye temperature of the hot limit, from the mean square frequency (K) | 376 | not calculated | nothing |

The linear expansion of S5 at 300 K, to first order and in 10⁻⁶/K, is:

| Run | Along a | Along b | Along c | Least principal value | Middle | Greatest |
| --- | --- | --- | --- | --- | --- | --- |
| Main | 15.7 | 19.8 | 25.6 | 14.2 | 25.4 | 26.4 |
| Repeated with other settings | 15.5 | 20.0 | 26.1 | 13.3 | 25.4 | 27.7 |

As a test, six supercells were drawn from the harmonic phonons' own distribution of displacements, with zero-point motion. This is the rms force that the harmonic constants miss in them, as a share of the whole, at the first of 100, 300 and 600 K where it passes 40%. The test's supercell is smaller than the phonons', and has harmonic constants of its own. A large share need not shift an element's mean frequency much.

| T (K) | All atoms of S5 | Li | Cl | Cr | Cu | Ga |
| --- | --- | --- | --- | --- | --- | --- |
| 300 | 41% | 50% | 42% | 30% | 65% | 27% |

No bar covers anharmonicity beyond the quasi-harmonic level or the functional's error. The potential has no spins, so magnetic order, its heat capacity and its coupling to the lattice are left out. In S5 41% of the rms force at 300 K isn't harmonic, so its values at that temperature and above are rough. No separate long-range electric term is added to the phonons, so the splitting of longitudinal from transverse optical modes is missing at Γ and rough near it. Values above room temperature assume that the phase survives.

## Thermal conductivity of the lattice of polymorph S5

The phonons here are calculated in the learned interatomic potential that was used for the structure search.

Phonons carry heat in two ways. Each mode travels as a particle until it is scattered, which gives κ = Σ c·v·v·τ/V from its heat capacity c, group velocity v and lifetime τ. Where branches lie closer together than their widths, heat also passes between them like a wave. That second part, the coherence, comes from the terms of the Green–Kubo formula that join two different branches at one wave vector, each weighted by a Lorentzian of their difference in frequency with the sum of their widths. It is negligible in simple crystals, but its share grows with temperature, and it can dominate in large or soft cells. Both need the modes' widths, and so the cubic part of the energy.

### Polymorph S5

The structure (20 atoms in the primitive cell) is at rest in the potential, and its harmonic constants come from a supercell of 2120 atoms.

#### How anharmonic it is

Six supercells were drawn at each temperature from the harmonic phonons' own distribution of displacements, with zero-point motion and without modes under 0.3 THz. The measure is the rms of the force that the harmonic constants miss, over the rms of the whole force. The test's supercell is smaller than the phonons', and has harmonic constants of its own. Perturbation theory is taken here to be rough where that passes 0.4.

| T (K) | All atoms | Li | Cl | Cr | Cu | Ga |
| --- | --- | --- | --- | --- | --- | --- |
| 100 | 0.225 | 0.385 | 0.229 | 0.193 | 0.336 | 0.158 |
| 300 | 0.411 | 0.501 | 0.423 | 0.300 | 0.655 | 0.270 |
| 600 | 0.542 | 0.739 | 0.543 | 0.427 | 0.748 | 0.338 |

#### Third-order force constants

Each atom of the primitive cell was moved by ±0.03 Å along each axis, together with each atom within 6.11 Å of it, in a supercell of 140 atoms. That took 30,456 supercells. From the force F on a third atom, Φ = −[F(+,+) − F(+,−) − F(−,+) + F(−,−)]/(4h²), where h is the step. The constants were kept for the 17,342 ordered sets of three atoms, the first in the primitive cell, that all lie within that range of one another. They should not depend on the order of the three, and averaging over the orders changed them by 0.83%. They should also sum to zero over any one atom, since moving the whole crystal costs nothing. The cut-off breaks that rule slightly, and restoring it changed them by 0.67%.

#### Widths

A mode decays into two others, or merges with one, at a rate given by the golden rule, and its width is that rate over 2π. The sum runs over a mesh of 324 wave vectors, of which 163 are distinct, with tetrahedra for the conservation of energy. Natural isotopes add a width that doesn't depend on temperature. Widths here are full widths in THz, and a lifetime is τ = 1/(2π × width). These are the optical modes at Γ. The rule fails for a mode that is wider than its frequency, and overstates the isotopes' width in a flat branch. No separate long-range electric term is added to the phonons, so the splitting of longitudinal from transverse optical modes is missing at Γ and rough near it.

| Mode | THz | Width at 100 K | 300 K | 600 K | From isotopes | Lifetime at 300 K (ps) |
| --- | --- | --- | --- | --- | --- | --- |
| 4 | 0.64 | 0.0112 | 0.0369 | 0.0747 | 0.0000 | 4.31 |
| 5 | 0.95 | 0.0100 | 0.0341 | 0.0693 | 0.0000 | 4.66 |
| 6 | 1.12 | 0.0406 | 0.1351 | 0.2735 | 0.0002 | 1.18 |
| 7 | 1.24 | 0.0179 | 0.0799 | 0.1674 | 0.0001 | 1.99 |
| 8 | 1.31 | 0.0131 | 0.0476 | 0.0976 | 0.0001 | 3.33 |
| 9 | 1.69 | 0.0085 | 0.0311 | 0.0637 | 0.0015 | 4.89 |
| 10 | 1.90 | 0.0151 | 0.0540 | 0.1103 | 0.0008 | 2.91 |
| 11 | 2.02 | 0.0177 | 0.0631 | 0.1288 | 0.0021 | 2.44 |
| 12 | 2.19 | 0.0287 | 0.1066 | 0.2191 | 0.0015 | 1.47 |
| 13 | 2.42 | 0.0238 | 0.0932 | 0.1931 | 0.0013 | 1.68 |
| 14 | 2.48 | 0.0460 | 0.1469 | 0.2963 | 0.0008 | 1.08 |
| 15 | 2.60 | 0.0335 | 0.1099 | 0.2224 | 0.0027 | 1.41 |
| 16 | 2.71 | 0.0690 | 0.2196 | 0.4435 | 0.0026 | 0.716 |
| 17 | 3.05 | 0.0378 | 0.1309 | 0.2667 | 0.0028 | 1.19 |
| 18 | 3.12 | 0.0359 | 0.1183 | 0.2398 | 0.0014 | 1.33 |
| 19 | 3.29 | 0.0364 | 0.1191 | 0.2412 | 0.0031 | 1.30 |
| 20 | 3.31 | 0.0298 | 0.1029 | 0.2096 | 0.0030 | 1.50 |
| 21 | 3.38 | 0.0303 | 0.1096 | 0.2244 | 0.0028 | 1.42 |
| 22 | 3.56 | 0.0466 | 0.1708 | 0.3507 | 0.0017 | 0.922 |
| 23 | 3.64 | 0.0383 | 0.1404 | 0.2880 | 0.0021 | 1.12 |
| 24 | 3.75 | 0.0561 | 0.2153 | 0.4443 | 0.0109 | 0.704 |
| 25 | 3.99 | 0.0425 | 0.1560 | 0.3197 | 0.0027 | 1.00 |
| 26 | 4.07 | 0.0380 | 0.1343 | 0.2745 | 0.0030 | 1.16 |
| 27 | 4.29 | 0.0426 | 0.1448 | 0.2947 | 0.0018 | 1.09 |
| 28 | 4.36 | 0.0318 | 0.1082 | 0.2203 | 0.0080 | 1.37 |
| 29 | 4.51 | 0.0383 | 0.1371 | 0.2805 | 0.0055 | 1.12 |
| 30 | 4.66 | 0.0481 | 0.1581 | 0.3200 | 0.0156 | 0.917 |
| 31 | 4.81 | 0.0504 | 0.1659 | 0.3360 | 0.0128 | 0.891 |
| 32 | 5.08 | 0.0486 | 0.1612 | 0.3268 | 0.0298 | 0.833 |
| 33 | 5.50 | 0.1567 | 0.5212 | 1.0567 | 0.0452 | 0.281 |
| 34 | 5.79 | 0.0733 | 0.2334 | 0.4710 | 0.0031 | 0.673 |
| 35 | 5.93 | 0.2334 | 0.7431 | 1.4993 | 0.0596 | 0.198 |
| 36 | 5.98 | 0.1971 | 0.6395 | 1.2914 | 0.0127 | 0.244 |
| 37 | 6.05 | 0.1269 | 0.4041 | 0.8155 | 0.0096 | 0.385 |
| 38 | 6.17 | 0.1645 | 0.5194 | 1.0471 | 0.0095 | 0.301 |
| 39 | 6.40 | 0.1744 | 0.5479 | 1.1040 | 0.0095 | 0.286 |
| 40 | 6.96 | 0.3131 | 0.9186 | 1.8366 | 0.0499 | 0.164 |
| 41 | 7.10 | 0.1305 | 0.3812 | 0.7617 | 0.0303 | 0.387 |
| 42 | 7.20 | 0.1532 | 0.4479 | 0.8950 | 0.0258 | 0.336 |
| 43 | 7.25 | 0.2457 | 0.7011 | 1.3962 | 0.0183 | 0.221 |
| 44 | 7.35 | 0.1111 | 0.3117 | 0.6198 | 0.0188 | 0.482 |
| 45 | 7.53 | 0.0756 | 0.2112 | 0.4198 | 0.0122 | 0.713 |
| 46 | 7.81 | 0.2132 | 0.5930 | 1.1782 | 0.0000 | 0.268 |
| 47 | 8.06 | 0.1196 | 0.3214 | 0.6357 | 0.0123 | 0.477 |
| 48 | 8.12 | 0.3207 | 0.9134 | 1.8209 | 0.0000 | 0.174 |
| 49 | 8.48 | 0.1711 | 0.4549 | 0.8986 | 0.0271 | 0.330 |
| 50 | 8.77 | 0.1338 | 0.3493 | 0.6881 | 0.0353 | 0.414 |
| 51 | 9.02 | 0.1189 | 0.3046 | 0.5987 | 0.0214 | 0.488 |
| 52 | 9.29 | 0.0536 | 0.1418 | 0.2801 | 0.0186 | 0.992 |
| 53 | 9.35 | 0.0882 | 0.2288 | 0.4504 | 0.0174 | 0.646 |
| 54 | 9.53 | 0.1136 | 0.2799 | 0.5471 | 0.0065 | 0.556 |
| 55 | 9.65 | 0.1136 | 0.2723 | 0.5302 | 0.0288 | 0.529 |
| 56 | 9.87 | 0.3493 | 0.8470 | 1.6516 | 0.0360 | 0.180 |
| 57 | 9.88 | 0.1806 | 0.4428 | 0.8647 | 0.0445 | 0.327 |
| 58 | 10.00 | 0.0536 | 0.1392 | 0.2741 | 0.1075 | 0.645 |
| 59 | 10.38 | 0.1575 | 0.3749 | 0.7287 | 0.0046 | 0.419 |
| 60 | 11.41 | 0.1141 | 0.2574 | 0.4964 | 0.2827 | 0.295 |

Over the whole mesh at 300 K, with the branches numbered by frequency and the means weighted by heat capacity:

| Branch | Mean THz | Heat capacity (kJ/(m³ K)) | Mean speed (km/s) | Mean width (THz) | Particle conductivity (mW/(m K)) |
| --- | --- | --- | --- | --- | --- |
| 1 | 0.85 | 30.3 | 0.489 | 0.1035 | 67.4 |
| 2 | 1.08 | 30.3 | 0.925 | 0.0505 | 96.0 |
| 3 | 1.20 | 30.2 | 0.882 | 0.0561 | 52.8 |
| 4 | 1.30 | 30.3 | 0.795 | 0.0465 | 44.8 |
| 5 | 1.44 | 30.3 | 0.657 | 0.0492 | 28.0 |
| 6 | 1.53 | 30.3 | 0.544 | 0.0566 | 16.1 |
| 7 | 1.63 | 30.3 | 0.551 | 0.0560 | 13.2 |
| 8 | 1.74 | 30.2 | 0.531 | 0.1427 | 8.9 |
| 9 | 1.86 | 30.2 | 0.444 | 0.1111 | 4.3 |
| 10 | 2.01 | 30.2 | 0.389 | 0.0755 | 3.9 |
| 11 | 2.12 | 30.1 | 0.360 | 0.0777 | 3.3 |
| 12 | 2.23 | 30.1 | 0.403 | 0.0821 | 3.8 |
| 13 | 2.32 | 30.1 | 0.395 | 0.0778 | 4.1 |
| 14 | 2.43 | 30.1 | 0.354 | 0.0897 | 2.8 |
| 15 | 2.54 | 30.0 | 0.375 | 0.1195 | 2.5 |
| 16 | 2.66 | 30.0 | 0.354 | 0.1104 | 2.9 |
| 17 | 2.83 | 29.9 | 0.392 | 0.1110 | 2.8 |
| 18 | 2.94 | 29.9 | 0.387 | 0.1078 | 3.6 |
| 19 | 3.10 | 29.8 | 0.522 | 0.0995 | 5.3 |
| 20 | 3.28 | 29.7 | 0.278 | 0.1103 | 1.3 |
| 21 | 3.38 | 29.7 | 0.297 | 0.1185 | 1.4 |
| 22 | 3.47 | 29.7 | 0.261 | 0.1205 | 1.1 |
| 23 | 3.59 | 29.6 | 0.280 | 0.1300 | 1.2 |
| 24 | 3.69 | 29.6 | 0.262 | 0.1376 | 1.0 |
| 25 | 3.87 | 29.5 | 0.354 | 0.1249 | 1.8 |
| 26 | 4.01 | 29.4 | 0.558 | 0.1692 | 3.5 |
| 27 | 4.16 | 29.3 | 0.461 | 0.1637 | 2.5 |
| 28 | 4.41 | 29.2 | 0.393 | 0.1967 | 1.6 |
| 29 | 4.61 | 29.1 | 0.356 | 0.2118 | 1.2 |
| 30 | 4.71 | 29.0 | 0.265 | 0.1946 | 0.8 |
| 31 | 4.85 | 29.0 | 0.268 | 0.2079 | 0.8 |
| 32 | 5.07 | 28.8 | 0.263 | 0.2450 | 0.6 |
| 33 | 5.34 | 28.6 | 0.468 | 0.3100 | 1.8 |
| 34 | 5.83 | 28.3 | 0.248 | 0.5470 | 0.2 |
| 35 | 5.96 | 28.2 | 0.203 | 0.6164 | 0.1 |
| 36 | 6.09 | 28.1 | 0.310 | 0.5887 | 0.3 |
| 37 | 6.20 | 28.1 | 0.340 | 0.5330 | 0.4 |
| 38 | 6.33 | 28.0 | 0.307 | 0.5490 | 0.4 |
| 39 | 6.50 | 27.8 | 0.484 | 0.5886 | 0.9 |
| 40 | 6.86 | 27.6 | 0.466 | 0.3559 | 1.1 |
| 41 | 6.96 | 27.5 | 0.512 | 0.4632 | 1.0 |
| 42 | 7.15 | 27.3 | 0.567 | 0.5094 | 1.3 |
| 43 | 7.27 | 27.2 | 0.262 | 0.5310 | 0.3 |
| 44 | 7.39 | 27.1 | 0.252 | 0.4515 | 0.3 |
| 45 | 7.58 | 27.0 | 0.413 | 0.5859 | 0.5 |
| 46 | 7.91 | 26.7 | 0.231 | 0.5193 | 0.2 |
| 47 | 8.01 | 26.6 | 0.250 | 0.4762 | 0.3 |
| 48 | 8.18 | 26.4 | 0.203 | 1.1889 | 0.1 |
| 49 | 8.46 | 26.2 | 0.090 | 0.6045 | 0.0 |
| 50 | 8.73 | 25.9 | 0.391 | 0.7004 | 0.5 |
| 51 | 9.01 | 25.7 | 0.379 | 0.3461 | 0.7 |
| 52 | 9.20 | 25.5 | 0.311 | 0.2768 | 0.7 |
| 53 | 9.43 | 25.3 | 0.354 | 0.2628 | 0.8 |
| 54 | 9.62 | 25.1 | 0.326 | 0.3555 | 0.5 |
| 55 | 9.81 | 24.9 | 0.458 | 0.3386 | 0.9 |
| 56 | 9.97 | 24.7 | 0.299 | 0.3648 | 0.4 |
| 57 | 10.08 | 24.6 | 0.303 | 0.3548 | 0.4 |
| 58 | 10.27 | 24.4 | 0.465 | 0.4052 | 1.0 |
| 59 | 10.58 | 24.1 | 0.415 | 0.3253 | 0.9 |
| 60 | 11.39 | 23.2 | 0.052 | 0.5095 | 0.0 |

The heat capacity comes to 1.69 MJ/(m³ K), and the last column to 0.401 W/(m K). The mean mode moves at 0.39 km/s and has a width of 0.28 THz, against a mean spacing between branches of 11.42/60 = 0.19 THz. Weighted by the particle conductivity, the median speed is 1.53 km/s, the median lifetime 4.8 ps and the median mean free path 8.0 nm.

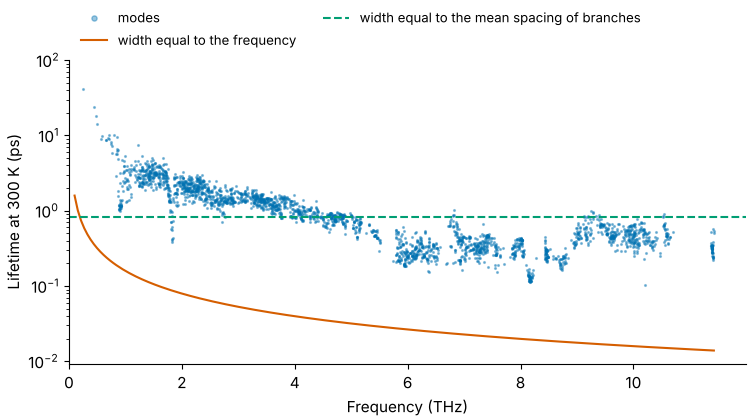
The lifetimes at 300 K of 2,500 modes of S5, picked at random from the mesh's distinct wave vectors. Modes below the dashed line overlap their neighbours, as do some above it where branches crowd. Below the solid line a mode would hardly oscillate, and none of those drawn lies there.

#### The conductivity

Conductivities are in W/(m K). x, y and z are the Cartesian axes in which the conventional cell's unit vectors are a = (1.000, 0.000, 0.000), b = (−0.480, 0.877, 0.000), c = (−0.012, −0.039, 0.999).

| T (K) | xx | yy | zz | yz | xz | xy | Mean as particles | Mean between branches | Mean in total | Width ÷ frequency, capped at 100%, mean by heat capacity |
| --- | --- | --- | --- | --- | --- | --- | --- | --- | --- | --- |
| 50 | 4.692 | 4.111 | 1.501 | 0.080 | 0.016 | −0.438 | 3.409 | 0.026 | 3.435 | 0.6% |
| 100 | 1.961 | 1.730 | 0.673 | 0.039 | 0.007 | −0.200 | 1.364 | 0.090 | 1.455 | 1.5% |
| 150 | 1.317 | 1.162 | 0.485 | 0.031 | 0.007 | −0.139 | 0.844 | 0.143 | 0.988 | 2.4% |
| 200 | 1.048 | 0.923 | 0.414 | 0.029 | 0.008 | −0.112 | 0.615 | 0.180 | 0.795 | 3.3% |
| 300 | 0.809 | 0.712 | 0.360 | 0.029 | 0.010 | −0.088 | 0.401 | 0.226 | 0.627 | 4.9% |
| 400 | 0.699 | 0.615 | 0.341 | 0.030 | 0.012 | −0.076 | 0.299 | 0.253 | 0.552 | 6.6% |
| 500 | 0.636 | 0.560 | 0.334 | 0.031 | 0.013 | −0.069 | 0.239 | 0.271 | 0.510 | 8.3% |
| 600 | 0.596 | 0.525 | 0.331 | 0.032 | 0.014 | −0.064 | 0.199 | 0.285 | 0.484 | 9.9% |
| 750 | 0.558 | 0.491 | 0.330 | 0.033 | 0.015 | −0.060 | 0.159 | 0.301 | 0.460 | 12.4% |
| 900 | 0.534 | 0.470 | 0.331 | 0.034 | 0.015 | −0.057 | 0.132 | 0.313 | 0.445 | 14.9% |

At 300 K the principal values are 0.357, 0.663 and 0.861, and the terms between branches give 36% of the mean. From 300 to 600 K the mean goes as T to the power −0.37, where particles with a classical heat capacity would give −1. The value at 50 K hangs on few modes, and is the least sure.

With the heat capacity C, the mean conductivity gives the diffusivity κ/C, which sets how fast a change of temperature spreads, and the effusivity √(κC), which sets how much heat a surface takes up.

| T (K) | κ (W/(m K)) | C (MJ/(m³ K)) | Diffusivity (mm²/s) | Effusivity (W √s/(m² K)) |
| --- | --- | --- | --- | --- |
| 100 | 1.45 | 1.11 | 1.31 | 1270 |
| 300 | 0.627 | 1.69 | 0.370 | 1030 |
| 600 | 0.484 | 1.79 | 0.270 | 930 |

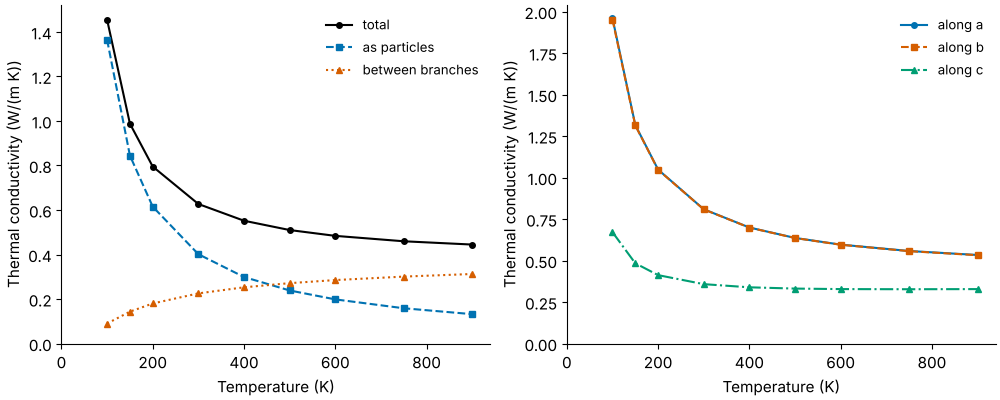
The lattice's thermal conductivity of S5, from the first run (on a mesh, with Lorentzian lines), as the mean over directions with its two parts (left), and in total along the conventional cell's axes (right).

#### Which phonons carry it

| Frequency (THz) | Particle conductivity at 300 K (mW/(m K)) |
| --- | --- |
| 0.00 to 0.57 | 74.8 |
| 0.57 to 1.14 | 153.4 |
| 1.14 to 1.71 | 96.0 |
| 1.71 to 2.29 | 18.9 |
| 2.29 to 2.86 | 13.1 |
| 2.86 to 3.43 | 12.9 |
| 3.43 to 4.00 | 6.6 |
| 4.00 to 4.57 | 6.5 |
| 4.57 to 5.14 | 3.2 |
| 5.14 to 5.71 | 1.7 |
| 5.71 to 6.28 | 1.1 |
| 6.28 to 6.86 | 1.8 |
| 6.86 to 7.43 | 3.3 |
| 7.43 to 8.00 | 0.9 |
| 8.00 to 8.57 | 0.3 |
| 8.57 to 9.14 | 1.2 |
| 9.14 to 9.71 | 2.1 |
| 9.71 to 10.28 | 2.3 |
| 10.28 to 10.86 | 1.3 |
| 10.86 to 11.43 | 0.0 |

| Mean free path up to (nm) | Share of the particle conductivity |
| --- | --- |
| 0.12 | 0.5% |
| 0.24 | 2.3% |
| 0.48 | 6.1% |
| 0.96 | 13.6% |
| 1.9 | 22.5% |
| 3.9 | 33.9% |
| 7.7 | 48.5% |
| 15 | 63.5% |
| 31 | 83.0% |
| 62 | 97.8% |

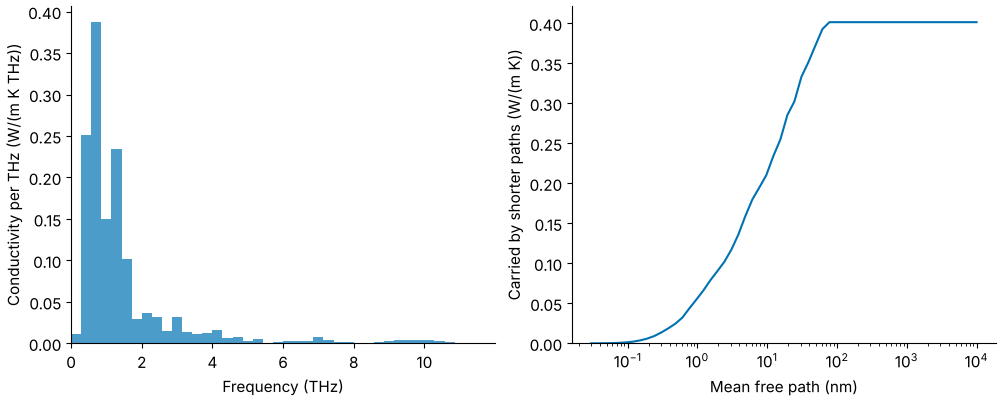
Which phonons of S5 carry the particle part of the conductivity at 300 K, by frequency (left) and accumulated over mean free path (right). Half of it comes from under 0.9 THz, and half from paths shorter than 8.0 nm.

Walls a distance L apart add a rate of about v/L to each mode. This is the mean conductivity with them, taking the terms between branches as unchanged, beside that of an isotopically pure crystal.

| T (K) | Large crystal | L = 10 nm | L = 30 nm | L = 100 nm | L = 1,000 nm | No isotopes |
| --- | --- | --- | --- | --- | --- | --- |
| 100 | 1.45 | 0.512 | 0.759 | 1.04 | 1.38 | 1.48 |
| 300 | 0.627 | 0.448 | 0.521 | 0.580 | 0.621 | 0.630 |
| 600 | 0.484 | 0.420 | 0.451 | 0.471 | 0.482 | 0.485 |

#### Convergence

At 300 K, as means over directions in W/(m K):

| Run | Wave vectors | Range of the constants (Å) | As particles | Between branches | Total |
| --- | --- | --- | --- | --- | --- |
| Main | 324 | 6.11 | 0.401 | 0.226 | 0.627 |
| Coarser mesh | 147 | 6.11 | 0.347 | 0.225 | 0.572 |
| Coarser mesh and shorter range | 147 | 5.00 | 0.315 | 0.228 | 0.543 |

The runs' differences give an error bar on the mean at 300 K. Where the finer mesh gives more, what a mesh misses is taken to go as its spacing.

| Source | Arithmetic | Change (W/(m K)) |
| --- | --- | --- |
| Mesh, carried on to an endless one | (0.627 − 0.572)/(∛(324/147) − 1) | 0.182 |
| Range of the constants | 0.543 − 0.572 | −0.029 |

The root of the sum of their squares is 0.184 W/(m K).

A finite mesh misses the longest sound waves, and relaxation times treat collisions that keep the crystal momentum as if they resisted the flow. Both tend to make the value too low, and leaving out four-phonon scattering and defects makes it too high.

### The polymorph's values

At 300 K the mean is 0.63 ± 0.18 W/(m K). That bar is the mean's alone, and covers the mesh and the range of the third-order constants, but those constants weren't tested against DFT for S5. It doesn't cover the harmonic supercell's size, four-phonon scattering, the shift of frequencies with temperature or defects, which may matter more.

At 300 K S5 conducts 0.809, 0.808 and 0.358 W/(m K) along its conventional axes a, b and c. Half of its particle part comes from mean free paths under 8.0 nm, and grains of 30 nm would bring the mean down to 0.521 W/(m K).

The potential has no spins, so magnetic order, its heat capacity and its coupling to the lattice are left out. In S5 41% of the rms force at 300 K isn't harmonic, so its values at that temperature and above are rough. No separate long-range electric term is added to the phonons, so the splitting of longitudinal from transverse optical modes is missing at Γ and rough near it. The values are for a perfect crystal, and assume that the phase survives at each temperature.



## Powder patterns and thermal motion of polymorph S5

DFT here is VASP in r²SCAN+rVV10.

The phonons here are calculated in the learned interatomic potential that was used for the structure search.

A powder pattern is how a laboratory would recognise the phase. The lines' places follow from the cell by Bragg's law, λ = 2d sin θ, and their strengths from the structure factor F = Σ f·exp(−2π² g·U·g)·exp(2πi g·r), summed over the atoms. Here g is the reciprocal vector of length 1/d, r an atom's place, U its tensor of mean square displacements, and f its scattering strength. For X-rays f starts at the atomic number and falls with sin θ/λ, and for neutrons it's a fixed length, which doesn't grow with the atomic number. Both come from standard tables for neutral, natural atoms. The wavelength is set to λ = 1.5406 Å (copper Kα₁) throughout.

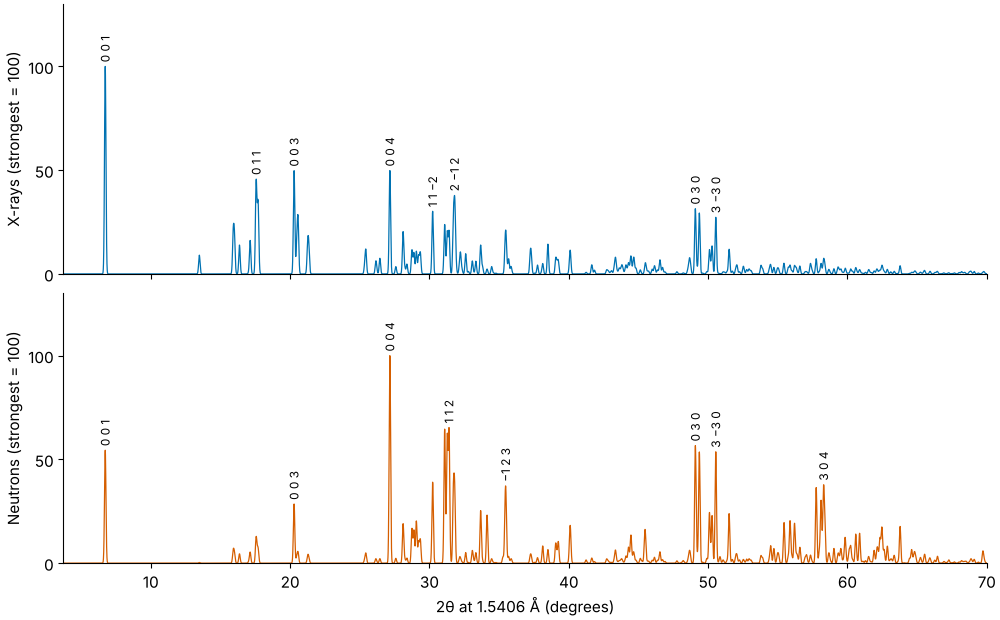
The calculated powder pattern of S5, for X-rays (top) and neutrons (bottom). Lines are given a full width of 0.12°, and some strong peaks are labelled, in the conventional cell of S5, by the reflection that adds the most at their top.

### Polymorph S5

DFT's static cell, in P1, has a = 6.252, b = 6.279 and c = 13.029 Å, with α = 91.5°, β = 91.4° and γ = 118.4°. The thermal strain comes from the learned potential's phonons in twelve strained cells. To first order it is the elastic compliance times Σ E·γ/V, where E is a mode's energy with its zero-point part, γ its Grüneisen tensor and V the volume. At 300 K that gives 0.57%, 0.70% and 0.83% along a, b and c. The cell then has a = 6.288, b = 6.323 and c = 13.138 Å, with α = 91.5°, β = 91.3° and γ = 118.3°, which is 2.3% larger in volume. The fractional coordinates are left as DFT's.

#### Thermal motion

An atom of mass m has U = Σ E·e·e*/(m·ω²), averaged over the mesh's wave vectors and summed over the branches, where E is a mode's energy with its zero-point part and e the atom's part of its eigenvector. These come from the learned potential's harmonic phonons, on a mesh of 12×12×6. A finite mesh misses a little of the longest waves' motion. At 300 K the distinct sites have the following, in Å², with B = 8π²U for the mean.

| Element and Wyckoff letter | x | y | z | Least U | Middle | Greatest | Mean U | B |
| --- | --- | --- | --- | --- | --- | --- | --- | --- |
| Li a | 0.9652 | 0.6625 | 0.0186 | 0.0285 | 0.0370 | 0.0425 | 0.0360 | 2.84 |
| Li a | 0.3127 | 0.3163 | 0.0187 | 0.0279 | 0.0366 | 0.0427 | 0.0357 | 2.82 |
| Cl a | 0.9486 | 0.6662 | 0.3637 | 0.0147 | 0.0171 | 0.0221 | 0.0180 | 1.42 |
| Cl a | 0.6512 | 0.3677 | 0.1380 | 0.0145 | 0.0172 | 0.0212 | 0.0176 | 1.39 |
| Cl a | 0.3297 | 0.6820 | 0.1446 | 0.0155 | 0.0160 | 0.0350 | 0.0221 | 1.75 |
| Cl a | 0.3083 | 0.3007 | 0.3675 | 0.0148 | 0.0173 | 0.0208 | 0.0176 | 1.39 |
| Cl a | 0.6179 | 0.9697 | 0.3595 | 0.0138 | 0.0154 | 0.0242 | 0.0178 | 1.41 |
| Cl a | 0.9624 | 0.3132 | 0.9207 | 0.0172 | 0.0200 | 0.0340 | 0.0237 | 1.87 |
| Cl a | 0.0169 | 0.0052 | 0.1381 | 0.0147 | 0.0165 | 0.0214 | 0.0175 | 1.38 |
| Cl a | 0.3164 | 0.6793 | 0.5854 | 0.0176 | 0.0250 | 0.0456 | 0.0294 | 2.32 |
| Cl a | 0.9718 | 0.9740 | 0.5999 | 0.0170 | 0.0254 | 0.0592 | 0.0339 | 2.68 |
| Cl a | 0.3007 | 0.9825 | 0.9093 | 0.0166 | 0.0252 | 0.0349 | 0.0256 | 2.02 |
| Cl a | 0.6307 | 0.6523 | 0.9100 | 0.0166 | 0.0250 | 0.0353 | 0.0256 | 2.02 |
| Cl a | 0.6702 | 0.3270 | 0.5952 | 0.0167 | 0.0259 | 0.0507 | 0.0311 | 2.45 |
| Cr a | 0.3090 | 0.9903 | 0.2534 | 0.0127 | 0.0147 | 0.0197 | 0.0157 | 1.24 |
| Cr a | 0.6416 | 0.6648 | 0.2515 | 0.0127 | 0.0152 | 0.0195 | 0.0158 | 1.25 |
| Cu a | 0.9645 | 0.3235 | 0.3591 | 0.0201 | 0.0296 | 0.0468 | 0.0321 | 2.54 |
| Cu a | 0.3072 | 0.3184 | 0.5684 | 0.0318 | 0.0346 | 0.1035 | 0.0566 | 4.47 |
| Ga a | 0.6483 | 0.9916 | 0.6622 | 0.0154 | 0.0181 | 0.0193 | 0.0176 | 1.39 |
| Ga a | 0.6350 | 0.9855 | 0.8456 | 0.0146 | 0.0180 | 0.0185 | 0.0170 | 1.34 |

| T (K) | Mean U of Li | Mean U of Cl | Mean U of Cr | Mean U of Cu | Mean U of Ga |
| --- | --- | --- | --- | --- | --- |
| 0 | 0.0118 | 0.0040 | 0.0026 | 0.0045 | 0.0023 |
| 100 | 0.0163 | 0.0087 | 0.0059 | 0.0153 | 0.0062 |
| 200 | 0.0254 | 0.0159 | 0.0107 | 0.0298 | 0.0117 |
| 300 | 0.0359 | 0.0233 | 0.0157 | 0.0444 | 0.0173 |
| 400 | 0.0467 | 0.0309 | 0.0209 | 0.0590 | 0.0230 |
| 600 | 0.0689 | 0.0461 | 0.0311 | 0.0884 | 0.0344 |
| 900 | 0.1025 | 0.0690 | 0.0466 | 0.1326 | 0.0514 |

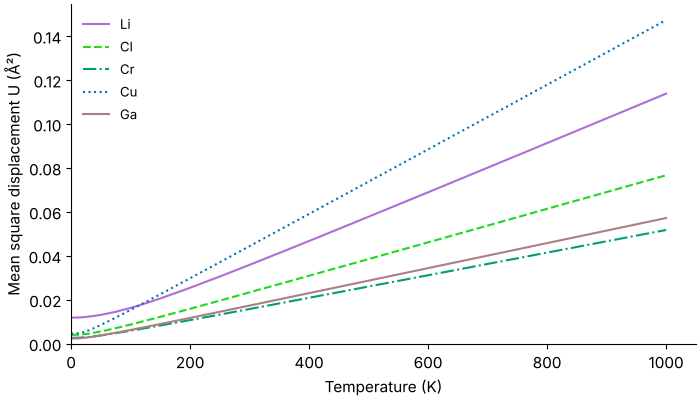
The harmonic mean square displacement along one direction in S5, averaged over directions and over each element's atoms. What remains at 0 K is zero-point motion.

#### The strongest X-ray line, worked through

For 0 0 1, d = 13.1235 Å, so 2θ = 6.73° and sin θ/λ = 0.0381 per Å. Each element's sum is over its atoms in the calculated cell of 20, and holds their phases and thermal factors.

| Element | f (electrons) | Sum, real part | Imaginary part |
| --- | --- | --- | --- |
| Li | 2.82 | 1.978 | 0.233 |
| Cl | 16.71 | 0.019 | 1.371 |
| Cr | 23.60 | −0.031 | 1.996 |
| Cu | 28.67 | −1.528 | 0.358 |
| Ga | 30.59 | 0.041 | −1.674 |

Adding f times each sum gives |F| = 47.8 electrons. The line's strength is |F|² times the number of equivalent reflections, 2, times the Lorentz and polarisation factor (1 + cos²2θ)/(sin²θ·cos θ) = 577.5. Neutrons have the same form without the factor 1 + cos²2θ.

#### Lines

From 2θ = 3.1° to 70°, 228 distinct reflections reach 1% of the strongest for X-rays or for neutrons. These are the 150 strongest. Reflections that overlap are listed apart.

| h k l | d (Å) | 2θ (°) | Equivalents | X-ray F (electrons) | X-ray strength (strongest = 100) | Neutron F (fm) | Neutron strength (strongest = 100) |
| --- | --- | --- | --- | --- | --- | --- | --- |
| 0 0 1 | 13.1235 | 6.73 | 2 | 47.8 | 100.0 | 18.5 | 54.4 |
| 0 0 2 | 6.5618 | 13.48 | 2 | 29.0 | 9.0 | 2.8 | 0.3 |
| 0 1 0 | 5.5637 | 15.92 | 2 | 49.1 | 18.5 | 14.2 | 5.8 |
| 1 0 0 | 5.5335 | 16.00 | 2 | 46.7 | 16.6 | 12.4 | 4.4 |
| 1 −1 0 | 5.4125 | 16.36 | 2 | 43.8 | 13.9 | 12.8 | 4.5 |
| 1 0 −1 | 5.1720 | 17.13 | 2 | 49.3 | 16.1 | 14.5 | 5.2 |
| 0 1 1 | 5.0475 | 17.56 | 2 | 80.2 | 40.4 | 21.7 | 11.3 |
| 1 0 1 | 5.0286 | 17.62 | 2 | 38.8 | 9.4 | 11.3 | 3.0 |
| 1 −1 1 | 5.0073 | 17.70 | 2 | 64.3 | 25.6 | 15.3 | 5.5 |
| −1 1 1 | 4.9999 | 17.72 | 2 | 33.4 | 6.9 | 6.8 | 1.1 |
| 0 0 3 | 4.3745 | 20.28 | 2 | 103.2 | 49.7 | 39.8 | 28.5 |
| 0 1 −2 | 4.3335 | 20.48 | 2 | 56.9 | 14.8 | 13.2 | 3.1 |
| 1 0 −2 | 4.3144 | 20.57 | 2 | 74.1 | 24.9 | 16.7 | 4.9 |
| 1 −1 2 | 4.1796 | 21.24 | 2 | 38.8 | 6.4 | 8.6 | 1.2 |
| −1 1 2 | 4.1711 | 21.28 | 2 | 47.5 | 9.5 | 13.0 | 2.7 |
| 0 1 2 | 4.1591 | 21.35 | 2 | 46.9 | 9.2 | 9.3 | 1.4 |
| 0 1 −3 | 3.5106 | 25.35 | 2 | 34.5 | 3.5 | 11.2 | 1.5 |
| 1 0 −3 | 3.4991 | 25.43 | 2 | 61.5 | 11.0 | 19.7 | 4.5 |
| 1 −1 3 | 3.4057 | 26.14 | 2 | 42.0 | 4.8 | 12.8 | 1.8 |
| 1 0 3 | 3.3680 | 26.44 | 2 | 51.3 | 7.1 | 13.6 | 2.0 |
| 0 0 4 | 3.2809 | 27.16 | 2 | 140.2 | 49.9 | 98.9 | 100.0 |
| 1 1 0 | 3.2310 | 27.59 | 2 | 38.0 | 3.5 | 15.3 | 2.3 |
| 1 1 −1 | 3.1722 | 28.11 | 2 | 92.7 | 20.2 | 44.4 | 18.9 |
| 1 −2 0 | 3.1588 | 28.23 | 2 | 34.8 | 2.8 | 14.0 | 1.9 |
| 2 −1 0 | 3.1422 | 28.38 | 2 | 45.2 | 4.7 | 16.2 | 2.5 |
| 1 1 1 | 3.1036 | 28.74 | 2 | 71.4 | 11.5 | 42.3 | 16.4 |
| 1 −2 1 | 3.0886 | 28.88 | 2 | 67.5 | 10.1 | 41.5 | 15.6 |
| −2 1 1 | 3.0705 | 29.06 | 2 | 70.4 | 10.9 | 47.4 | 20.2 |
| −1 2 1 | 3.0538 | 29.22 | 2 | 63.0 | 8.6 | 33.6 | 10.1 |
| 2 −1 1 | 3.0413 | 29.34 | 2 | 68.8 | 10.2 | 35.5 | 11.1 |
| 1 1 −2 | 2.9543 | 30.23 | 2 | 122.4 | 30.2 | 68.3 | 39.0 |
| 1 −2 2 | 2.8742 | 31.09 | 2 | 106.3 | 21.5 | 89.6 | 63.7 |
| −2 1 2 | 2.8575 | 31.28 | 2 | 103.1 | 19.9 | 87.3 | 59.7 |
| 1 1 2 | 2.8460 | 31.41 | 2 | 104.2 | 20.2 | 89.7 | 62.6 |
| −1 2 2 | 2.8189 | 31.72 | 2 | 118.4 | 25.5 | 65.2 | 32.5 |
| 2 −1 2 | 2.8110 | 31.81 | 2 | 116.5 | 24.6 | 65.1 | 32.2 |
| 1 −1 4 | 2.8083 | 31.84 | 2 | 68.8 | 8.5 | 8.8 | 0.6 |
| −1 1 4 | 2.8031 | 31.90 | 2 | 46.7 | 3.9 | 4.6 | 0.2 |
| 0 2 0 | 2.7819 | 32.15 | 2 | 42.1 | 3.1 | 17.3 | 2.2 |
| 0 1 4 | 2.7760 | 32.22 | 2 | 58.1 | 5.9 | 13.3 | 1.3 |
| 1 0 4 | 2.7747 | 32.24 | 2 | 44.2 | 3.4 | 8.8 | 0.6 |
| 0 2 −1 | 2.7447 | 32.60 | 2 | 75.5 | 9.8 | 26.5 | 5.1 |
| 2 −2 0 | 2.7062 | 33.07 | 2 | 60.9 | 6.2 | 28.9 | 5.9 |
| 2 0 1 | 2.6860 | 33.33 | 2 | 61.3 | 6.1 | 27.0 | 5.1 |
| 1 1 −3 | 2.6595 | 33.67 | 2 | 92.9 | 13.8 | 60.7 | 25.1 |
| −2 2 1 | 2.6494 | 33.81 | 2 | 45.7 | 3.3 | 6.9 | 0.3 |
| 0 0 5 | 2.6247 | 34.13 | 2 | 38.9 | 2.4 | 59.0 | 23.1 |
| 0 2 −2 | 2.6004 | 34.46 | 2 | 48.2 | 3.5 | 17.9 | 2.1 |
| 1 1 3 | 2.5424 | 35.27 | 2 | 4.3 | 0.0 | 21.5 | 2.9 |
| −1 2 3 | 2.5312 | 35.43 | 2 | 92.6 | 12.3 | 61.6 | 23.6 |
| 2 −1 3 | 2.5269 | 35.50 | 2 | 92.3 | 12.1 | 58.2 | 21.0 |
| 0 2 2 | 2.5237 | 35.54 | 2 | 43.1 | 2.6 | 8.5 | 0.4 |
| 2 0 2 | 2.5143 | 35.68 | 2 | 71.6 | 7.2 | 22.8 | 3.2 |
| 2 −2 2 | 2.5037 | 35.84 | 2 | 44.0 | 2.7 | 14.9 | 1.4 |
| 0 1 −5 | 2.4129 | 37.23 | 2 | 82.1 | 8.7 | 23.5 | 3.1 |
| 1 0 −5 | 2.4083 | 37.31 | 2 | 75.7 | 7.3 | 21.6 | 2.6 |
| 2 0 −3 | 2.3809 | 37.75 | 2 | 58.7 | 4.3 | 21.9 | 2.6 |
| 1 1 −4 | 2.3583 | 38.13 | 2 | 62.4 | 4.7 | 38.8 | 8.2 |
| 0 1 5 | 2.3366 | 38.50 | 2 | 87.0 | 9.0 | 27.7 | 4.1 |
| 1 0 5 | 2.3362 | 38.50 | 2 | 67.0 | 5.3 | 21.4 | 2.4 |
| 1 −2 4 | 2.3043 | 39.06 | 2 | 63.9 | 4.7 | 38.3 | 7.6 |
| −2 2 3 | 2.2993 | 39.15 | 2 | 48.3 | 2.7 | 20.7 | 2.2 |
| −2 1 4 | 2.2936 | 39.25 | 2 | 70.5 | 5.7 | 43.6 | 9.8 |
| −1 2 4 | 2.2478 | 40.08 | 2 | 69.4 | 5.3 | 40.6 | 8.2 |
| 2 −1 4 | 2.2458 | 40.12 | 2 | 74.6 | 6.0 | 44.8 | 9.9 |
| 0 2 −4 | 2.1668 | 41.65 | 2 | 66.4 | 4.4 | 23.0 | 2.5 |
| 2 −2 4 | 2.0898 | 43.26 | 2 | 53.6 | 2.6 | 17.9 | 1.4 |
| −2 2 4 | 2.0855 | 43.35 | 2 | 89.9 | 7.4 | 32.0 | 4.4 |
| 1 2 1 | 2.0730 | 43.63 | 2 | 51.7 | 2.4 | 14.8 | 0.9 |
| 0 1 −6 | 2.0651 | 43.80 | 2 | 51.2 | 2.3 | 15.7 | 1.0 |
| −3 1 1 | 2.0522 | 44.09 | 2 | 65.6 | 3.8 | 26.5 | 2.9 |
| 1 −2 5 | 2.0439 | 44.28 | 2 | 68.9 | 4.1 | 41.3 | 7.1 |
| 2 −3 1 | 2.0372 | 44.43 | 2 | 63.1 | 3.4 | 33.3 | 4.6 |
| −2 1 5 | 2.0356 | 44.47 | 2 | 75.4 | 4.9 | 47.0 | 9.1 |
| 1 −1 6 | 2.0294 | 44.61 | 2 | 63.0 | 3.4 | 20.2 | 1.7 |
| −1 1 6 | 2.0265 | 44.68 | 2 | 79.3 | 5.4 | 25.8 | 2.7 |
| 3 −2 1 | 2.0205 | 44.82 | 2 | 56.6 | 2.7 | 18.7 | 1.4 |
| −1 2 5 | 1.9945 | 45.44 | 2 | 26.2 | 0.6 | 35.4 | 5.0 |
| 2 −1 5 | 1.9938 | 45.45 | 2 | 27.3 | 0.6 | 36.9 | 5.4 |
| 1 1 5 | 1.9918 | 45.50 | 2 | 74.1 | 4.5 | 46.3 | 8.5 |
| −1 3 2 | 1.9656 | 46.14 | 2 | 66.0 | 3.5 | 26.7 | 2.8 |
| 0 2 −5 | 1.9500 | 46.53 | 2 | 85.4 | 5.7 | 34.7 | 4.6 |
| 2 0 −5 | 1.9426 | 46.72 | 2 | 61.4 | 2.9 | 20.5 | 1.6 |
| 0 2 5 | 1.8706 | 48.63 | 2 | 77.6 | 4.2 | 29.7 | 3.1 |
| 2 0 5 | 1.8679 | 48.71 | 2 | 78.6 | 4.3 | 31.8 | 3.6 |
| 0 3 0 | 1.8546 | 49.08 | 2 | 208.6 | 30.1 | 124.8 | 54.5 |
| 1 1 −6 | 1.8522 | 49.15 | 2 | 36.1 | 0.9 | 28.9 | 2.9 |
| 3 0 0 | 1.8445 | 49.37 | 2 | 206.4 | 29.0 | 123.9 | 53.2 |
| 1 −2 6 | 1.8195 | 50.09 | 2 | 130.2 | 11.2 | 84.2 | 23.9 |
| −2 1 6 | 1.8132 | 50.28 | 2 | 127.4 | 10.6 | 80.8 | 21.9 |
| 2 1 −4 | 1.8128 | 50.29 | 2 | 64.3 | 2.7 | 15.5 | 0.8 |
| 3 −3 0 | 1.8042 | 50.55 | 2 | 205.5 | 27.3 | 124.8 | 51.8 |
| 3 0 −2 | 1.7941 | 50.85 | 2 | 15.7 | 0.2 | 30.6 | 3.1 |
| 1 1 6 | 1.7729 | 51.50 | 2 | 128.0 | 10.1 | 83.8 | 22.6 |
| 3 0 2 | 1.7578 | 51.98 | 2 | 57.7 | 2.0 | 30.1 | 2.9 |
| 1 2 4 | 1.7411 | 52.52 | 2 | 66.8 | 2.6 | 21.3 | 1.4 |
| 2 −2 6 | 1.7029 | 53.79 | 2 | 84.7 | 4.0 | 34.3 | 3.5 |
| −2 2 6 | 1.6994 | 53.91 | 2 | 65.9 | 2.4 | 28.7 | 2.5 |
| 0 3 3 | 1.6825 | 54.49 | 2 | 76.2 | 3.2 | 49.9 | 7.3 |
| 3 0 3 | 1.6762 | 54.72 | 2 | 76.4 | 3.2 | 49.1 | 7.0 |
| 3 −3 3 | 1.6691 | 54.97 | 2 | 65.4 | 2.3 | 35.8 | 3.7 |
| −3 3 3 | 1.6666 | 55.06 | 2 | 62.5 | 2.1 | 35.6 | 3.7 |
| 1 1 −7 | 1.6558 | 55.45 | 2 | 83.8 | 3.7 | 80.0 | 18.3 |
| −3 1 5 | 1.6476 | 55.75 | 2 | 77.5 | 3.1 | 32.2 | 2.9 |
| 0 3 −4 | 1.6441 | 55.88 | 2 | 89.7 | 4.1 | 84.6 | 20.2 |
| 0 0 8 | 1.6404 | 56.01 | 2 | 54.3 | 1.5 | 34.0 | 3.3 |
| 3 0 −4 | 1.6355 | 56.20 | 2 | 87.6 | 3.9 | 82.3 | 19.0 |
| 2 −3 5 | 1.6324 | 56.31 | 2 | 74.8 | 2.8 | 33.8 | 3.2 |
| 1 −2 7 | 1.6301 | 56.40 | 2 | 36.6 | 0.7 | 34.1 | 3.2 |
| −3 2 5 | 1.6254 | 56.58 | 2 | 75.8 | 2.9 | 35.9 | 3.6 |
| −2 1 7 | 1.6251 | 56.59 | 2 | 43.6 | 1.0 | 38.5 | 4.1 |
| 2 2 0 | 1.6155 | 56.96 | 2 | 45.7 | 1.0 | 30.3 | 2.5 |
| 2 2 −1 | 1.6126 | 57.07 | 2 | 45.3 | 1.0 | 37.2 | 3.8 |
| 2 −1 7 | 1.5953 | 57.75 | 2 | 85.0 | 3.4 | 77.4 | 16.1 |
| −1 2 7 | 1.5949 | 57.76 | 2 | 86.8 | 3.6 | 82.0 | 18.0 |
| 2 2 1 | 1.5943 | 57.78 | 2 | 30.3 | 0.4 | 33.5 | 3.0 |
| 1 1 7 | 1.5894 | 57.98 | 2 | 44.4 | 0.9 | 43.7 | 5.1 |
| 0 3 4 | 1.5865 | 58.10 | 2 | 77.8 | 2.9 | 78.9 | 16.6 |
| 2 2 −2 | 1.5861 | 58.11 | 2 | 63.6 | 1.9 | 71.2 | 13.5 |
| 3 −3 4 | 1.5823 | 58.26 | 2 | 82.8 | 3.2 | 83.1 | 18.3 |
| 3 0 4 | 1.5815 | 58.30 | 2 | 77.1 | 2.8 | 79.9 | 16.9 |
| −3 3 4 | 1.5795 | 58.38 | 2 | 81.6 | 3.1 | 79.8 | 16.8 |
| 2 −4 1 | 1.5727 | 58.65 | 2 | 64.6 | 1.9 | 40.5 | 4.3 |
| −4 2 1 | 1.5638 | 59.02 | 2 | 56.7 | 1.5 | 33.9 | 3.0 |
| −2 4 1 | 1.5635 | 59.03 | 2 | 49.0 | 1.1 | 40.1 | 4.2 |
| 4 −2 1 | 1.5561 | 59.34 | 2 | 48.1 | 1.0 | 30.9 | 2.5 |
| 2 2 2 | 1.5518 | 59.52 | 2 | 69.2 | 2.1 | 51.3 | 6.7 |
| 0 3 −5 | 1.5452 | 59.80 | 2 | 13.3 | 0.1 | 44.2 | 5.0 |
| 2 −4 2 | 1.5443 | 59.84 | 2 | 72.5 | 2.3 | 55.8 | 7.9 |
| 3 0 −5 | 1.5378 | 60.12 | 2 | 16.9 | 0.1 | 47.5 | 5.7 |
| −4 2 2 | 1.5352 | 60.23 | 2 | 73.8 | 2.4 | 55.8 | 7.9 |
| −2 4 2 | 1.5269 | 60.59 | 2 | 63.3 | 1.7 | 73.0 | 13.3 |
| 4 −2 2 | 1.5207 | 60.87 | 2 | 65.0 | 1.8 | 75.8 | 14.2 |
| 2 −4 3 | 1.4975 | 61.92 | 2 | 58.5 | 1.4 | 48.9 | 5.8 |
| 2 2 3 | 1.4928 | 62.13 | 2 | 58.5 | 1.4 | 47.6 | 5.5 |
| 1 1 −8 | 1.4913 | 62.20 | 2 | 26.8 | 0.3 | 36.0 | 3.1 |
| −4 2 3 | 1.4886 | 62.32 | 2 | 57.5 | 1.3 | 54.5 | 7.1 |
| 3 −3 5 | 1.4882 | 62.34 | 2 | 13.4 | 0.1 | 43.7 | 4.6 |
| 0 3 5 | 1.4858 | 62.46 | 2 | 21.8 | 0.2 | 49.6 | 5.9 |
| −3 3 5 | 1.4853 | 62.48 | 2 | 21.4 | 0.2 | 51.1 | 6.2 |
| 3 0 5 | 1.4820 | 62.63 | 2 | 17.0 | 0.1 | 45.6 | 4.9 |
| 2 2 −4 | 1.4772 | 62.86 | 2 | 71.4 | 2.0 | 58.1 | 8.0 |
| 0 0 9 | 1.4582 | 63.78 | 2 | 101.7 | 4.0 | 87.4 | 17.7 |
| 2 −1 8 | 1.4418 | 64.59 | 2 | 28.5 | 0.3 | 40.5 | 3.7 |
| −1 2 8 | 1.4413 | 64.62 | 2 | 24.2 | 0.2 | 34.8 | 2.7 |
| 3 0 −6 | 1.4381 | 64.77 | 2 | 32.1 | 0.4 | 34.3 | 2.7 |
| 2 −4 4 | 1.4371 | 64.82 | 2 | 42.7 | 0.7 | 34.7 | 2.7 |
| 2 2 4 | 1.4230 | 65.55 | 2 | 55.2 | 1.1 | 40.0 | 3.6 |
| 2 2 −5 | 1.4056 | 66.46 | 2 | 48.6 | 0.8 | 35.9 | 2.8 |
| 2 2 5 | 1.3477 | 69.72 | 2 | 37.0 | 0.4 | 51.0 | 5.3 |

### Limits

As a test, six supercells were drawn from the harmonic phonons' own distribution of displacements, with zero-point motion. This is the rms force that the harmonic constants miss in them, as a share of the whole, at the first of 100, 300 and 600 K where it passes 40%. The test's supercell is smaller than the phonons', and has harmonic constants of its own. A large share need not shift an element's mean frequency much.

| T (K) | All atoms of S5 | Li | Cl | Cr | Cu | Ga |
| --- | --- | --- | --- | --- | --- | --- |
| 300 | 41% | 50% | 42% | 30% | 65% | 27% |

Texture, absorption, anomalous scattering and diffuse scattering are left out. The neutron pattern is the nuclei's alone, with no magnetic lines. In S5 41% of the rms force at 300 K isn't harmonic, so its values at that temperature and above are rough. No separate long-range electric term is added to the phonons, so the splitting of longitudinal from transverse optical modes is missing at Γ and rough near it.

## Local structure and the atoms' vibrations of polymorph S5

The phonons here are calculated in the learned interatomic potential that was used for the structure search.

Total scattering and X-ray absorption fine structure see distances between atoms, blurred by vibration. Neighbours tend to move together, so the blur is less than their separate motions would give. For two atoms joined by the unit vector d, the mean square relative displacement is σ² = d·U₁·d + d·U₂·d − 2⟨(d·u₁)(d·u₂)⟩, where U is an atom's own mean square displacement and the last term is summed over all the phonons with their phases.

### Polymorph S5

The phonons are the learned potential's, from a supercell of 2120 atoms and a mesh of 12×12×6 wave vectors. Distances are those of its static structure, with no thermal expansion.

#### Near contacts

Each row is a set of contacts that symmetry makes equal, in the first shell of its two elements. Two elements are listed if their shortest distance is within 1.25 times the larger of their nearest-neighbour distances. A shell ends at the widest gap in their distances that begins within 1.35 times the shortest. σ² is in Å². The last column is the share of the two atoms' separate motion at 300 K that their moving together removes.

| Pair | Length (Å) | In the primitive cell | σ² at 20 K | σ² at 100 K | σ² at 200 K | σ² at 300 K | σ² at 450 K | σ² at 600 K | Correlation |
| --- | --- | --- | --- | --- | --- | --- | --- | --- | --- |
| Li–Cl | 2.471 | 1 | 0.0123 | 0.0135 | 0.0187 | 0.0253 | 0.0360 | 0.0472 | 61% |
| Li–Cl | 2.471 | 1 | 0.0111 | 0.0123 | 0.0167 | 0.0224 | 0.0317 | 0.0414 | 54% |
| Li–Cl | 2.471 | 1 | 0.0124 | 0.0136 | 0.0188 | 0.0256 | 0.0365 | 0.0477 | 61% |
| Li–Cl | 2.486 | 1 | 0.0115 | 0.0129 | 0.0178 | 0.0240 | 0.0342 | 0.0447 | 52% |
| Li–Cl | 2.505 | 1 | 0.0113 | 0.0128 | 0.0176 | 0.0238 | 0.0338 | 0.0442 | 50% |
| Li–Cl | 2.512 | 1 | 0.0116 | 0.0131 | 0.0182 | 0.0246 | 0.0351 | 0.0459 | 49% |
| Li–Cl | 2.529 | 1 | 0.0142 | 0.0165 | 0.0243 | 0.0337 | 0.0487 | 0.0640 | 38% |
| Li–Cl | 2.539 | 1 | 0.0146 | 0.0172 | 0.0255 | 0.0356 | 0.0515 | 0.0677 | 36% |
| Li–Cl | 2.613 | 1 | 0.0147 | 0.0178 | 0.0269 | 0.0376 | 0.0545 | 0.0718 | 37% |
| Li–Cl | 2.615 | 1 | 0.0149 | 0.0181 | 0.0274 | 0.0384 | 0.0557 | 0.0733 | 37% |
| Li–Cl | 2.742 | 1 | 0.0158 | 0.0220 | 0.0352 | 0.0501 | 0.0733 | 0.0969 | 12% |
| Li–Cl | 2.755 | 1 | 0.0161 | 0.0226 | 0.0364 | 0.0519 | 0.0759 | 0.1003 | 9% |
| Cr–Cl | 2.385 | 1 | 0.0028 | 0.0030 | 0.0038 | 0.0050 | 0.0070 | 0.0090 | 83% |
| Cr–Cl | 2.388 | 1 | 0.0028 | 0.0030 | 0.0038 | 0.0050 | 0.0070 | 0.0091 | 83% |
| Cr–Cl | 2.388 | 1 | 0.0028 | 0.0030 | 0.0039 | 0.0051 | 0.0071 | 0.0092 | 83% |
| Cr–Cl | 2.405 | 1 | 0.0028 | 0.0030 | 0.0039 | 0.0051 | 0.0072 | 0.0093 | 82% |
| Cr–Cl | 2.407 | 1 | 0.0029 | 0.0030 | 0.0039 | 0.0052 | 0.0073 | 0.0094 | 82% |
| Cr–Cl | 2.416 | 1 | 0.0031 | 0.0034 | 0.0045 | 0.0061 | 0.0086 | 0.0112 | 79% |
| Cr–Cl | 2.422 | 1 | 0.0031 | 0.0033 | 0.0044 | 0.0059 | 0.0084 | 0.0109 | 80% |
| Cr–Cl | 2.427 | 1 | 0.0031 | 0.0034 | 0.0047 | 0.0063 | 0.0089 | 0.0116 | 79% |
| Cr–Cl | 2.664 | 1 | 0.0047 | 0.0057 | 0.0089 | 0.0126 | 0.0183 | 0.0242 | 66% |
| Cr–Cl | 2.722 | 1 | 0.0052 | 0.0069 | 0.0112 | 0.0160 | 0.0234 | 0.0310 | 57% |
| Cr–Cl | 2.792 | 1 | 0.0056 | 0.0079 | 0.0131 | 0.0189 | 0.0278 | 0.0369 | 47% |
| Cr–Cl | 2.810 | 1 | 0.0058 | 0.0083 | 0.0140 | 0.0202 | 0.0298 | 0.0395 | 44% |
| Cu–Cl | 2.230 | 1 | 0.0028 | 0.0031 | 0.0042 | 0.0057 | 0.0080 | 0.0105 | 85% |
| Cu–Cl | 2.248 | 1 | 0.0030 | 0.0035 | 0.0048 | 0.0066 | 0.0094 | 0.0123 | 84% |
| Cu–Cl | 2.268 | 1 | 0.0033 | 0.0040 | 0.0059 | 0.0082 | 0.0119 | 0.0156 | 86% |
| Cu–Cl | 2.273 | 1 | 0.0033 | 0.0041 | 0.0060 | 0.0083 | 0.0120 | 0.0158 | 85% |
| Cu–Cl | 2.280 | 1 | 0.0034 | 0.0041 | 0.0061 | 0.0084 | 0.0122 | 0.0160 | 86% |
| Cu–Cl | 2.294 | 1 | 0.0036 | 0.0044 | 0.0066 | 0.0092 | 0.0133 | 0.0175 | 82% |
| Cu–Cl | 2.836 | 1 | 0.0135 | 0.0408 | 0.0790 | 0.1178 | 0.1763 | 0.2348 | 4% |
| Ga–Cl | 2.233 | 1 | 0.0021 | 0.0022 | 0.0027 | 0.0034 | 0.0046 | 0.0059 | 90% |
| Ga–Cl | 2.233 | 1 | 0.0022 | 0.0022 | 0.0027 | 0.0034 | 0.0046 | 0.0059 | 90% |
| Ga–Cl | 2.240 | 1 | 0.0022 | 0.0023 | 0.0028 | 0.0035 | 0.0048 | 0.0062 | 90% |
| Ga–Cl | 2.251 | 1 | 0.0023 | 0.0024 | 0.0030 | 0.0039 | 0.0054 | 0.0070 | 89% |
| Ga–Cl | 2.253 | 1 | 0.0023 | 0.0024 | 0.0030 | 0.0039 | 0.0054 | 0.0070 | 89% |
| Ga–Cl | 2.264 | 1 | 0.0024 | 0.0025 | 0.0031 | 0.0041 | 0.0057 | 0.0073 | 88% |
| Ga–Ga | 2.396 | 1 | 0.0017 | 0.0018 | 0.0024 | 0.0032 | 0.0045 | 0.0058 | 89% |

Where a shell is narrow, a measurement sees its thermal σ² and the static variance of its lengths added together. By kind, and split at any gap of over 0.2 Å, these are:

| Pair | Contacts in the primitive cell | Mean length (Å) | Static variance (Å²) | Thermal σ² at 20 K (Å²) | At 300 K | Range of lengths (Å) | Range of σ² at 300 K |
| --- | --- | --- | --- | --- | --- | --- | --- |
| Li–Cl | 12 | 2.559 | 0.0094 | 0.0134 | 0.0327 | 2.471 to 2.755 | 0.0224 to 0.0519 |
| Cr–Cl from 2.38 Å | 8 | 2.405 | 0.0002 | 0.0029 | 0.0055 | 2.385 to 2.427 | 0.0050 to 0.0063 |
| Cr–Cl from 2.66 Å | 4 | 2.747 | 0.0034 | 0.0053 | 0.0169 | 2.664 to 2.810 | 0.0126 to 0.0202 |
| Cu–Cl from 2.23 Å | 6 | 2.265 | 0.0004 | 0.0032 | 0.0077 | 2.230 to 2.294 | 0.0057 to 0.0092 |
| Cu–Cl from 2.84 Å | 1 | 2.836 | 0.0000 | 0.0135 | 0.1178 | 2.836 to 2.836 | 0.1178 to 0.1178 |
| Ga–Cl | 6 | 2.246 | 0.0001 | 0.0023 | 0.0037 | 2.233 to 2.264 | 0.0034 to 0.0041 |
| Ga–Ga | 1 | 2.396 | 0.0000 | 0.0017 | 0.0032 | 2.396 to 2.396 | 0.0032 to 0.0032 |

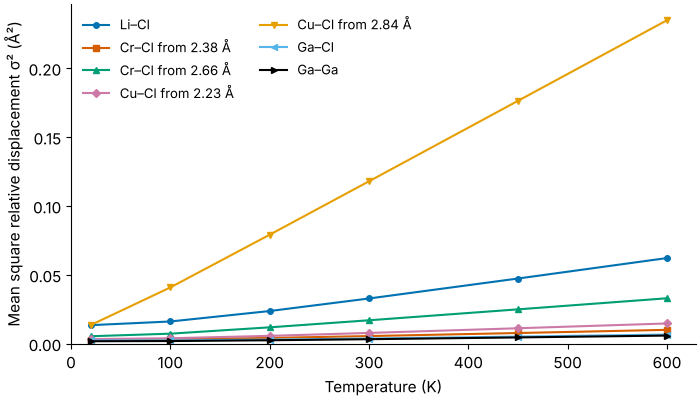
The mean σ² of each kind of near contact in S5. A stiff bond has a small value that rises slowly.

#### Pair distribution

Every pair within 13.5 Å adds a Gaussian of variance σ² at its distance. With ρᵢⱼ(r) the pairs of two elements per Å and per atom, each counted from both of its atoms, ρ the atoms per Å³ and w an element's weight, G(r) = Σ wᵢ·wⱼ·ρᵢⱼ(r)/(⟨w⟩²·r) − 4πr·ρ. Here ρ = 1/22.679. For X-rays w is taken as the atomic number, and for neutrons it is the natural element's scattering length in pymatgen's table. That length is negative for Li, whose pairs with the other elements give negative peaks. At 300 K, in 1/Å²:

| r (Å) | X-rays | neutrons |
| --- | --- | --- |
| 1.20 | −0.66 | −0.66 |
| 1.30 | −0.72 | −0.72 |
| 1.40 | −0.78 | −0.78 |
| 1.50 | −0.83 | −0.83 |
| 1.60 | −0.89 | −0.89 |
| 1.70 | −0.94 | −0.94 |
| 1.80 | −1.00 | −1.00 |
| 1.90 | −1.05 | −1.05 |
| 2.00 | −1.08 | −1.09 |
| 2.10 | −0.67 | −0.73 |
| 2.20 | 2.20 | 1.77 |
| 2.30 | 2.93 | 1.94 |
| 2.40 | 2.25 | 0.41 |
| 2.50 | −0.04 | −1.03 |
| 2.60 | −0.88 | −1.47 |
| 2.70 | −0.89 | −1.38 |
| 2.80 | −1.03 | −1.38 |
| 2.90 | −1.28 | −1.47 |
| 3.00 | −1.48 | −1.56 |
| 3.10 | −1.53 | −1.50 |
| 3.20 | −1.34 | −1.06 |
| 3.30 | −0.79 | 0.02 |
| 3.40 | 0.15 | 1.69 |
| 3.50 | 1.19 | 3.22 |
| 3.60 | 1.80 | 3.72 |
| 3.70 | 2.04 | 3.39 |
| 3.80 | 2.12 | 2.82 |
| 3.90 | 1.67 | 1.93 |
| 4.00 | 0.66 | 0.66 |
| 4.10 | −0.27 | −0.48 |
| 4.20 | −0.65 | −1.05 |
| 4.30 | −0.57 | −1.14 |
| 4.40 | −0.40 | −1.06 |
| 4.50 | −0.37 | −1.02 |
| 4.60 | −0.49 | −0.99 |
| 4.70 | −0.57 | −0.78 |
| 4.80 | −0.63 | −0.55 |
| 4.90 | −0.79 | −0.68 |
| 5.00 | −0.90 | −0.81 |
| 5.10 | −0.92 | −0.78 |
| 5.20 | −0.88 | −0.71 |
| 5.30 | −0.66 | −0.59 |
| 5.40 | −0.16 | −0.40 |
| 5.50 | 0.36 | −0.32 |
| 5.60 | 0.62 | −0.48 |
| 5.70 | 0.63 | −0.68 |
| 5.80 | 0.47 | −0.67 |
| 5.90 | 0.24 | −0.45 |
| 6.00 | 0.16 | 0.05 |
| 6.10 | 0.50 | 0.95 |
| 6.20 | 1.18 | 2.06 |
| 6.30 | 1.65 | 2.75 |
| 6.40 | 1.50 | 2.51 |
| 6.50 | 0.91 | 1.56 |
| 6.60 | 0.34 | 0.58 |
| 6.70 | 0.00 | −0.03 |
| 6.80 | −0.27 | −0.32 |
| 6.90 | −0.55 | −0.47 |
| 7.00 | −0.76 | −0.54 |
| 7.10 | −0.79 | −0.47 |
| 7.20 | −0.60 | −0.28 |
| 7.30 | −0.28 | −0.07 |
| 7.40 | 0.07 | 0.02 |
| 7.50 | 0.37 | −0.06 |
| 7.60 | 0.50 | −0.25 |
| 7.70 | 0.35 | −0.46 |
| 7.80 | 0.05 | −0.57 |
| 7.90 | −0.21 | −0.50 |
| 8.00 | −0.35 | −0.31 |

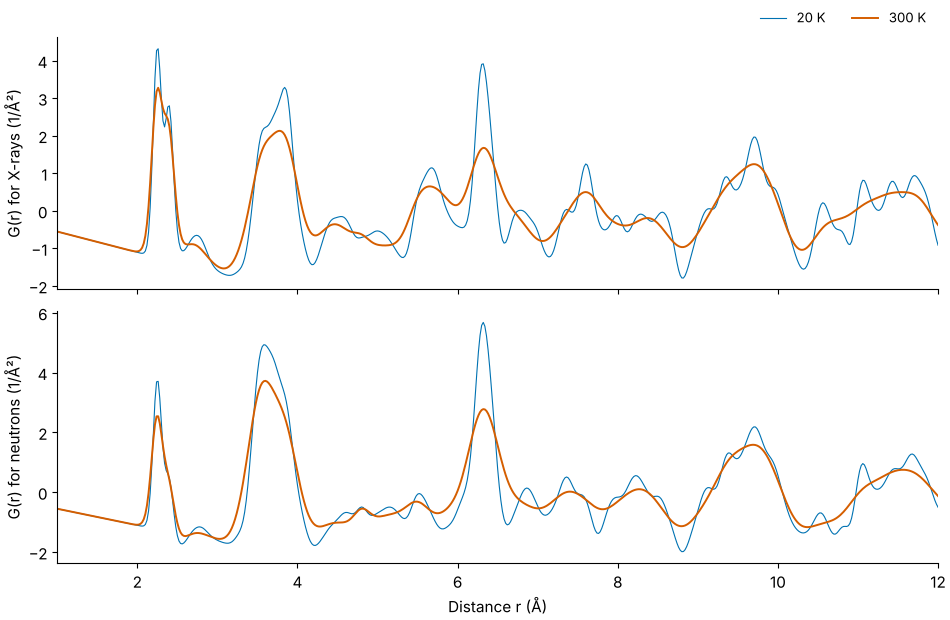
The reduced pair distribution function of S5 at 20 and 300 K, weighted for X-rays and for neutrons. The peaks' widths come from harmonic vibration alone, with no instrument's blur.

#### Kinetic energies and isotopes

An atom's kinetic energy K is half of its share of every mode's energy, and its mean force constant is its mass times its mean square angular frequency. K exceeds the classical 3kT/2 by an amount that, when hot, goes as the force constant over the mass, so among one element's sites the stiffest draws the heavy isotopes most. Modes too soft to count elsewhere are given their classical energy here. For a nominal isotope one unit heavier than the element's mean mass m, whether or not it has one, ln β = (K/kT − 3/2)/(m + 1), to first order in the mass. For the first site below at 300 K that is (43.046/25.852 − 1.5)/(6.94 + 1) = 20.79×10⁻³. Between two phases at equilibrium the difference of their 1000 ln β is the vibrational part of the fractionation, per thousand. In the heaviest elements the nucleus's size matters more.

| Element | Atoms | Nearest neighbour (Å) | K at 20 K (meV) | K at 300 K | K at 600 K | Force constant (N/m) | 1000 ln β at 300 K | At 600 K |
| --- | --- | --- | --- | --- | --- | --- | --- | --- |
| Li | 1 | 2.471 | 21.790 | 43.046 | 79.734 | 24 | 20.79 | 5.30 |
| Li | 1 | 2.471 | 22.078 | 43.166 | 79.796 | 25 | 21.38 | 5.46 |
| Cl | 1 | 2.230 | 18.150 | 42.049 | 79.223 | 94 | 3.47 | 0.88 |
| Cl | 1 | 2.385 | 15.991 | 41.306 | 78.841 | 73 | 2.68 | 0.68 |
| Cl | 1 | 2.422 | 15.624 | 41.346 | 78.862 | 74 | 2.73 | 0.69 |
| Cl | 1 | 2.248 | 17.368 | 41.740 | 79.063 | 85 | 3.14 | 0.80 |
| Cl | 1 | 2.294 | 19.119 | 42.332 | 79.368 | 103 | 3.77 | 0.96 |
| Cl | 1 | 2.264 | 14.943 | 41.250 | 78.817 | 71 | 2.62 | 0.67 |
| Cl | 1 | 2.388 | 16.019 | 41.307 | 78.841 | 73 | 2.68 | 0.68 |
| Cl | 1 | 2.240 | 16.808 | 41.957 | 79.184 | 92 | 3.37 | 0.86 |
| Cl | 1 | 2.233 | 16.758 | 42.022 | 79.219 | 94 | 3.44 | 0.88 |
| Cl | 1 | 2.251 | 14.846 | 41.308 | 78.850 | 73 | 2.69 | 0.69 |
| Cl | 1 | 2.253 | 14.825 | 41.296 | 78.843 | 73 | 2.67 | 0.68 |
| Cl | 1 | 2.233 | 16.816 | 41.996 | 79.205 | 93 | 3.42 | 0.87 |
| Cr | 1 | 2.388 | 17.337 | 42.018 | 79.213 | 138 | 2.37 | 0.60 |
| Cr | 1 | 2.385 | 17.443 | 42.091 | 79.253 | 141 | 2.42 | 0.62 |
| Cu | 1 | 2.230 | 9.692 | 40.013 | 78.183 | 64 | 0.74 | 0.19 |
| Cu | 1 | 2.268 | 8.717 | 39.825 | 78.086 | 54 | 0.63 | 0.16 |
| Ga | 1 | 2.233 | 17.622 | 42.391 | 79.414 | 207 | 1.98 | 0.51 |
| Ga | 1 | 2.251 | 17.113 | 42.178 | 79.301 | 195 | 1.86 | 0.48 |

### Limits

As a test, six supercells were drawn from the harmonic phonons' own distribution of displacements, with zero-point motion. This is the rms force that the harmonic constants miss in them, as a share of the whole, at the first of 100, 300 and 600 K where it passes 40%. The test's supercell is smaller than the phonons', and has harmonic constants of its own. A large share need not shift an element's mean frequency much.

| T (K) | All atoms of S5 | Li | Cl | Cr | Cu | Ga |
| --- | --- | --- | --- | --- | --- | --- |
| 300 | 41% | 50% | 42% | 30% | 65% | 27% |

The motion is harmonic, so the peaks are symmetric. These values have no error bar of their own. The potential has no spins, so magnetic order, its heat capacity and its coupling to the lattice are left out. In S5 41% of the rms force at 300 K isn't harmonic, so its values at that temperature and above are rough. No separate long-range electric term is added to the phonons, so the splitting of longitudinal from transverse optical modes is missing at Γ and rough near it.

## Optical properties of LiCrGaCuCl6 in polymorph S5

It is one ordered structure, in space group P1.

#### Set-up

The cell has 20 atoms, and these vectors in Å, which fix the axes x, y and z and all fractional coordinates: a₁ = (6.2520, 0.0116, -0.0363); a₂ = (-2.9985, 5.5169, 0.0089); a₃ = (-0.2329, -0.5234, 13.0169). The ground state is that of r²SCAN+rVV10 in VASP, at 600 eV on a 4×4×2 mesh, with 166 valence electrons. A Hubbard U − J of 1.3 eV on the d shell of Cr is added, as calculated in VASP for this composition, chosen within the range tried to match half of HSE06's gap, and the structure is kept as it was relaxed, without a U and with the relaxation's own spins. The spins are in the lowest collinear order that was found for a cell of 20 atoms, with opposed sublattices.

```
       N       E                     dE             d eps       ncg     rms          rms(c)
DAV:   1     0.266199137214E+04    0.26620E+04   -0.77855E+04  8896   0.189E+03
DAV:   2     0.326791271555E+03   -0.23352E+04   -0.22525E+04 12446   0.818E+02
DAV:   3    -0.172682283835E+03   -0.49947E+03   -0.48185E+03 15040   0.392E+02
DAV:   4    -0.223716521978E+03   -0.51034E+02   -0.49831E+02 14928   0.120E+02
DAV:   5    -0.227783996680E+03   -0.40675E+01   -0.39685E+01 14968   0.400E+01
DAV:   6    -0.228265450369E+03   -0.48145E+00   -0.46904E+00 13304   0.104E+01    0.309E+01
DAV:   7    -0.176647240853E+03    0.51618E+02   -0.87368E+01 13984   0.780E+01    0.192E+01
DAV:   8    -0.178218800672E+03   -0.15716E+01   -0.68563E+00 15940   0.220E+01    0.144E+01
DAV:   9    -0.178563495133E+03   -0.34469E+00   -0.21215E+00 15760   0.150E+01    0.703E+00
DAV:  10    -0.178502637173E+03    0.60858E-01   -0.10829E+00 15556   0.901E+00    0.412E+00
DAV:  11    -0.178605887148E+03   -0.10325E+00   -0.27812E-01 15888   0.454E+00    0.227E+00
DAV:  12    -0.178613435802E+03   -0.75487E-02   -0.59232E-02 14736   0.176E+00    0.189E+00
DAV:  13    -0.178601961020E+03    0.11475E-01   -0.53499E-02 14016   0.179E+00    0.111E+00
DAV:  14    -0.178601246406E+03    0.71461E-03   -0.28398E-02 14936   0.101E+00    0.856E-01
DAV:  15    -0.178599547184E+03    0.16992E-02   -0.98369E-03 14768   0.885E-01    0.693E-01
DAV:  16    -0.178596453117E+03    0.30941E-02   -0.55082E-03 15008   0.109E+00    0.574E-01
DAV:  17    -0.178598068733E+03   -0.16156E-02   -0.67796E-03 13016   0.721E-01    0.333E-01
DAV:  18    -0.178597788999E+03    0.27973E-03   -0.14725E-03 14768   0.341E-01    0.261E-01
DAV:  19    -0.178597596366E+03    0.19263E-03   -0.79192E-04 15120   0.232E-01    0.218E-01
DAV:  20    -0.178597618859E+03   -0.22493E-04   -0.45564E-04 11948   0.916E-02    0.246E-01
DAV:  21    -0.178597503881E+03    0.11498E-03   -0.14636E-04 13448   0.150E-01    0.156E-01
DAV:  22    -0.178597448836E+03    0.55046E-04   -0.13643E-04 13450   0.859E-02    0.829E-02
DAV:  23    -0.178597452625E+03   -0.37894E-05   -0.59509E-05 11352   0.613E-02
   1 F= -.17859745E+03 E0= -.17859745E+03  d E =-.762618E-35  mag=     0.0000
```

Its density was then held while many empty bands were found on other meshes. ε₂ is the sum of the squared dipoles of all the vertical transitions at each energy, integrated by tetrahedra, and ε₁ follows from it by the Kramers–Kronig relation. This treats electrons and holes as independent, so it has no excitons, no local fields and no transitions that need a phonon. These are the optical run's main settings.

```
ENCUT = 600
NBANDS = 220
ISMEAR = -5
SIGMA = 0.03
ISPIN = 2
LDAU = True
LDAUL = -1 -1 2 -1 -1
LDAUU = 0.0 0.0 1.3 0.0 0.0
METAGGA = R2SCAN
LUSE_VDW = True
BPARAM = 11.95
CPARAM = 0.0093
ICHARG = 11
LOPTICS = True
OMEGAMAX = 120
NEDOS = 12001
CSHIFT = 1e-06
```

#### Convergence

On the 4×4×1 mesh VASP's real part begins with the static tensor:

```
  frequency dependent      REAL DIELECTRIC FUNCTION (independent particle, no local field effects) density-density
     E(ev)        X           Y           Z          XY          YZ          ZX
    0.000000    3.814065    3.744331    3.581057   -0.054362    0.060160    0.016306
```

On the 5×5×2 mesh VASP's real part begins with the static tensor:

```
  frequency dependent      REAL DIELECTRIC FUNCTION (independent particle, no local field effects) density-density
     E(ev)        X           Y           Z          XY          YZ          ZX
    0.000000    3.805955    3.737826    3.596264   -0.054859    0.057057    0.015397
```

| Mesh | Distinct points | Bands | Complete to (eV) | Least direct gap (eV) | ε₁(0) along x | Along y | Along z | Mean |
| --- | --- | --- | --- | --- | --- | --- | --- | --- |
| 4×4×1 | 10 | 224 | 22.64 | 1.748 | 3.814 | 3.744 | 3.581 | 3.713 |
| 5×5×2 | 26 | 224 | 22.64 | 1.730 | 3.806 | 3.738 | 3.596 | 3.713 |

A run is complete up to its top band's lowest level, measured from the valence top. VASP rounds the number of bands up to suit its processors, so two meshes can have unlike numbers. The finer mesh is the one used from here on. As a check, the static limit was also summed directly from the dipoles at the mesh's points, as ε = 1 + (8π e²/V) Σ w r²/ΔE, where r² is the squared dipole as a mean over x, y and z, with e² = 14.400 eV Å, V = 449.35 Å³ and w each point's weight with its spins. That gives 3.714, against 3.713 from VASP. Up to 20 eV, where both runs are complete, this sum is 3.634 on the coarser mesh and 3.641 on the finer. The table shows how this sum and the oscillator strengths build up with the transitions' energy.

| Up to (eV) | ε₁(0) so far | Electrons' worth of strength |
| --- | --- | --- |
| 2 | 1.009 | 0.01 |
| 3 | 1.104 | 0.20 |
| 4 | 1.208 | 0.61 |
| 5 | 1.425 | 2.10 |
| 6 | 1.620 | 4.09 |
| 7 | 1.852 | 7.30 |
| 8 | 2.148 | 12.77 |
| 9 | 2.404 | 18.82 |
| 10 | 2.662 | 26.40 |
| 12 | 3.075 | 42.61 |
| 14 | 3.365 | 58.37 |
| 16 | 3.513 | 69.06 |
| 18 | 3.591 | 76.26 |
| 20 | 3.641 | 82.21 |
| 22 | 3.673 | 86.69 |
| 24 | 3.690 | 89.61 |
| 26 | 3.699 | 91.35 |
| 28 | 3.702 | 92.21 |
| 30 | 3.703 | 92.46 |
| all | 3.714 | 99.99 |

A complete set of bands would give about the cell's 166 electrons, so 66 are missing, all in transitions above 22.64 eV. One electron's strength at the energy ΔE adds (4π e² ħ²/mV)/ΔE² = 3.07 eV²/ΔE² to the static permittivity. So the permittivity here is too low, by at most 66 × 3.07/22.64² = 0.40, and by less as far as those transitions lie higher.

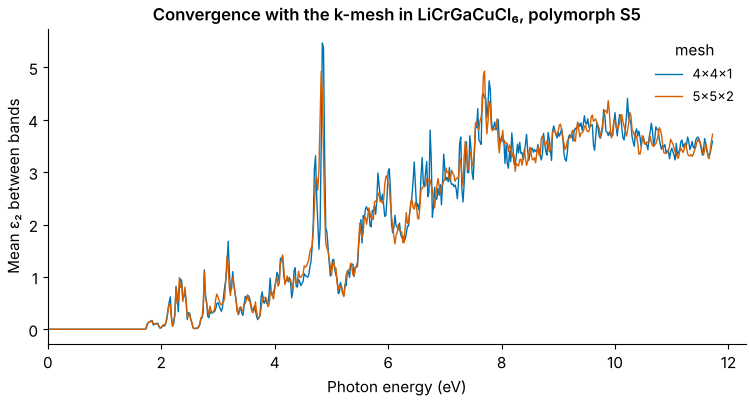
The mean ε₂ of transitions between bands on each k-mesh, as calculated, with no shift and no further smoothing.

#### The gap

The band edges were sought on the finer mesh and in a further run at the held density, at Γ and at the points where the band edges lay without a U. These are VASP's levels in eV round the gap, where the edges and the least direct gap lie.

```
 spin component 1
 k-point     2 :       0.0000    0.0000    0.0000
  band No.  band energies     occupation
     82       2.5286      1.00000
     83       2.7549      1.00000
     84       4.5034      0.00000
     85       5.2551      0.00000
 spin component 1
 k-point    20 :      -0.4000    0.2000    0.5000
  band No.  band energies     occupation
     82       2.4156      1.00000
     83       2.6388      1.00000
     84       4.3962      0.00000
     85       5.5897      0.00000
 spin component 1
 k-point     1 :      -0.2000    0.2000    0.5000
  band No.  band energies     occupation
     82       2.4726      1.00000
     83       2.7053      1.00000
     84       4.4352      0.00000
     85       5.4286      0.00000
```

So r²SCAN+rVV10+U has the valence top at Γ, spin 1 and the conduction bottom at (-0.4, 0.2, 0.5), spin 1, and its gap is 4.3962 − 2.7549 = 1.641 eV. The least direct gap is 1.730 eV, at (-0.2, 0.2, 0.5), spin 1.

A semilocal functional tends to make gaps too narrow, so the levels were calculated again in the hybrid HSE06, with no U. A gap needs fewer k-points than a spectrum does. It was run at 500 eV on a 3×3×1 mesh, with the points where the band edges lay without a U added at no weight where the mesh lacks them. r²SCAN+U was run first with the same settings and no rVV10, to give the starting orbitals and a gap to compare with.

```
 spin component 1
 k-point     1 :       0.0000    0.0000    0.0000
  band No.  band energies     occupation
     82       2.5557      1.00000
     83       2.7701      1.00000
     84       4.5182      0.00000
     85       5.2789      0.00000
 k-point     2 :       0.3333    0.0000    0.0000
  band No.  band energies     occupation
     82       2.4099      1.00000
     83       2.6383      1.00000
     84       4.4405      0.00000
     85       5.6326      0.00000
 k-point     3 :       0.0000    0.3333    0.0000
  band No.  band energies     occupation
     82       2.4516      1.00000
     83       2.6397      1.00000
     84       4.4727      0.00000
     85       5.6296      0.00000
 k-point     4 :       0.3333    0.3333    0.0000
  band No.  band energies     occupation
     82       2.4241      1.00000
     83       2.6160      1.00000
     84       4.4675      0.00000
     85       5.5523      0.00000
 k-point     5 :      -0.3333    0.3333    0.0000
  band No.  band energies     occupation
     82       2.4696      1.00000
     83       2.6491      1.00000
     84       4.4391      0.00000
     85       5.6314      0.00000
 k-point     6 :      -0.5000    0.0000    0.5000
  band No.  band energies     occupation
     82       2.4077      1.00000
     83       2.6271      1.00000
     84       4.4190      0.00000
     85       5.6285      0.00000
 spin component 2
 k-point     1 :       0.0000    0.0000    0.0000
  band No.  band energies     occupation
     82       2.5545      1.00000
     83       2.7408      1.00000
     84       4.6078      0.00000
     85       5.2772      0.00000
 k-point     2 :       0.3333    0.0000    0.0000
  band No.  band energies     occupation
     82       2.4122      1.00000
     83       2.6121      1.00000
     84       4.5526      0.00000
     85       5.6279      0.00000
 k-point     3 :       0.0000    0.3333    0.0000
  band No.  band energies     occupation
     82       2.4491      1.00000
     83       2.6184      1.00000
     84       4.5310      0.00000
     85       5.6275      0.00000
 k-point     4 :       0.3333    0.3333    0.0000
  band No.  band energies     occupation
     82       2.4299      1.00000
     83       2.5937      1.00000
     84       4.5531      0.00000
     85       5.5522      0.00000
 k-point     5 :      -0.3333    0.3333    0.0000
  band No.  band energies     occupation
     82       2.4717      1.00000
     83       2.6327      1.00000
     84       4.5240      0.00000
     85       5.6287      0.00000
 k-point     6 :      -0.5000    0.0000    0.5000
  band No.  band energies     occupation
     82       2.4170      1.00000
     83       2.5867      1.00000
     84       4.5369      0.00000
     85       5.6303      0.00000
```

Its gap is 4.4190 − 2.7701 = 1.649 eV, and its least direct gap among these few points 1.748 eV. The hybrid then took these settings and cycles.

```
ENCUT = 500
NBANDS = 96
ISPIN = 2
GGA = PE
LHFCALC = True
HFSCREEN = 0.20787
PRECFOCK = Fast
```

```
       N       E                     dE             d eps       ncg     rms          rms(c)
DAV:   1    -0.106604923799E+03   -0.10660E+03   -0.24289E+00  4320   0.248E+01    0.336E+00
DAV:   2    -0.106647420364E+03   -0.42497E-01   -0.65975E-01  3768   0.831E+00    0.354E+00
DAV:   3    -0.106646219501E+03    0.12009E-02   -0.99676E-02  4384   0.387E+00    0.332E+00
DAV:   4    -0.106647044037E+03   -0.82454E-03   -0.15928E-02  3928   0.112E+00    0.270E+00
DAV:   5    -0.106646559900E+03    0.48414E-03   -0.17502E-03  2304   0.453E-01    0.204E+00
DAV:   6    -0.106646265150E+03    0.29475E-03   -0.48394E-04  1696   0.353E-01    0.153E+00
DAV:   7    -0.106646155591E+03    0.10956E-03   -0.80090E-04  1952   0.338E-01
   1 F= -.10664616E+03 E0= -.10664616E+03  d E =-.474410E-50  mag=    -0.0000
```

These are its levels at every point that was run.

```
 spin component 1
 k-point     1 :       0.0000    0.0000    0.0000
  band No.  band energies     occupation
     82       1.4817      1.00000
     83       1.8000      1.00000
     84       5.1012      0.00000
     85       5.5898      0.00000
 k-point     2 :       0.3333    0.0000    0.0000
  band No.  band energies     occupation
     82       1.2720      1.00000
     83       1.6455      1.00000
     84       5.0234      0.00000
     85       5.9716      0.00000
 k-point     3 :       0.0000    0.3333    0.0000
  band No.  band energies     occupation
     82       1.3126      1.00000
     83       1.6521      1.00000
     84       5.0582      0.00000
     85       5.9682      0.00000
 k-point     4 :       0.3333    0.3333    0.0000
  band No.  band energies     occupation
     82       1.3043      1.00000
     83       1.6285      1.00000
     84       5.0598      0.00000
     85       5.8829      0.00000
 k-point     5 :      -0.3333    0.3333    0.0000
  band No.  band energies     occupation
     82       1.3439      1.00000
     83       1.6608      1.00000
     84       5.0226      0.00000
     85       5.9717      0.00000
 k-point     6 :      -0.5000    0.0000    0.5000
  band No.  band energies     occupation
     82       1.2572      1.00000
     83       1.6432      1.00000
     84       5.0043      0.00000
     85       5.9626      0.00000
 spin component 2
 k-point     1 :       0.0000    0.0000    0.0000
  band No.  band energies     occupation
     82       1.4806      1.00000
     83       1.7639      1.00000
     84       5.2026      0.00000
     85       5.5866      0.00000
 k-point     2 :       0.3333    0.0000    0.0000
  band No.  band energies     occupation
     82       1.2747      1.00000
     83       1.6142      1.00000
     84       5.1461      0.00000
     85       5.9673      0.00000
 k-point     3 :       0.0000    0.3333    0.0000
  band No.  band energies     occupation
     82       1.3174      1.00000
     83       1.6157      1.00000
     84       5.1245      0.00000
     85       5.9656      0.00000
 k-point     4 :       0.3333    0.3333    0.0000
  band No.  band energies     occupation
     82       1.3137      1.00000
     83       1.5975      1.00000
     84       5.1555      0.00000
     85       5.8830      0.00000
 k-point     5 :      -0.3333    0.3333    0.0000
  band No.  band energies     occupation
     82       1.3429      1.00000
     83       1.6392      1.00000
     84       5.1185      0.00000
     85       5.9688      0.00000
 k-point     6 :      -0.5000    0.0000    0.5000
  band No.  band energies     occupation
     82       1.2641      1.00000
     83       1.5934      1.00000
     84       5.1302      0.00000
     85       5.9668      0.00000
```

The valence top lies at Γ in spin 1 and the conduction bottom at (-0.5, 0, 0.5) in spin 1, so the gap is 5.0043 − 1.8000 = 3.204 eV. Among these points the least direct gap is 3.301 eV, at Γ. At the same settings the hybrid thus changes the gap by +1.555 eV. Those settings, with no rVV10, a lower cutoff and fewer points, take the gap from r²SCAN+rVV10+U's 1.641 to 1.649 eV, which no error bar here covers. Against the gap of the spectrum's own bands, HSE06's lies 3.2043 − 1.6413 = 1.5630 eV higher. Moving all their empty levels up by that puts their least direct gap at 1.730 + 1.563 = 3.29 eV.

HSE06's gap in this composition was used in choosing U, so the two gaps aren't independent.

These are the gaps within each spin, from the levels of those two runs.

| Spin | r²SCAN+U (eV) | HSE06 (eV) | Change |
| --- | --- | --- | --- |
| 1 | 1.649 | 3.204 | +1.555 |
| 2 | 1.783 | 3.354 | +1.571 |

For an error bar both were run again on a 2×2×1 mesh. First r²SCAN+U, then HSE06:

```
 spin component 1
 k-point     1 :       0.0000    0.0000    0.0000
  band No.  band energies     occupation
     82       2.5604      1.00000
     83       2.7702      1.00000
     84       4.5164      0.00000
     85       5.2792      0.00000
 spin component 1
 k-point     2 :       0.5000    0.0000    0.0000
  band No.  band energies     occupation
     82       2.4147      1.00000
     83       2.6194      1.00000
     84       4.4161      0.00000
     85       5.6610      0.00000
```

```
 spin component 1
 k-point     1 :       0.0000    0.0000    0.0000
  band No.  band energies     occupation
     82       1.4821      1.00000
     83       1.8005      1.00000
     84       5.1022      0.00000
     85       5.5928      0.00000
 spin component 1
 k-point     2 :       0.5000    0.0000    0.0000
  band No.  band energies     occupation
     82       1.2594      1.00000
     83       1.6302      1.00000
     84       5.0024      0.00000
     85       6.0035      0.00000
```

Here the gaps are 4.4161 − 2.7702 = 1.646 eV and 5.0024 − 1.8005 = 3.202 eV, so the hybrid's change is +1.556 eV. HSE06's gaps on the two meshes differ by |3.2043 − 3.2019| = 0.0024 eV.

Spin–orbit coupling was left out, since without a U no p, d or f shell of arsenic or a heavier element makes up 5% of either band edge.

#### Which transitions are allowed

A transition's oscillator strength along an axis is f = ΔE |r|² / (ħ²/2m), with r the dipole between its two states, read from VASP's file WAVEDER. It is added up over degenerate levels, for one spin. ħ²/2m is 3.810 eV Å². Here and below, physical constants are CODATA's. V1 is the highest filled band and C1 the lowest empty one. Here a transition counts as allowed if f reaches 0.05 along some axis, as forbidden if it stays under 0.001, and as weak in between. These are the lowest at the points of the further run, among those from at most the 11 highest filled bands to at most the 7 lowest empty ones, with r²SCAN+rVV10+U's own energies.

At (-0.2, 0.2, 0.5):

| ΔE (eV) | Spin | From | To | r² along x, y, z (Å²) | f along x | f along y | f along z | Kind |
| --- | --- | --- | --- | --- | --- | --- | --- | --- |
| 1.730 | 1 | V1 (Cr d 54%, Cu d 31% and Cl p 14%) | C1 (Cr d 84% and Cl p 10%) | 0.0433, 0.0269, 0.0029 | 0.0197 | 0.0122 | 0.0013 | weak |
| 1.844 | 2 | V1 (Cr d 49%, Cu d 37% and Cl p 13%) | C1 (Cr d 85% and Cl p 11%) | 0.0324, 0.0213, 0.0002 | 0.0157 | 0.0103 | 0.0001 | weak |
| 1.963 | 1 | V2 (Cu d 87%) | C1 (Cr d 84% and Cl p 10%) | 0.0004, 0.0026, 0.0013 | 0.0002 | 0.0013 | 0.0006 | weak |
| 2.042 | 1 | V3 (Cu d 89%) | C1 (Cr d 84% and Cl p 10%) | 0.0012, 0.0081, 0.0040 | 0.0006 | 0.0043 | 0.0022 | weak |
| 2.052 | 2 | V2 (Cu d 88%) | C1 (Cr d 85% and Cl p 11%) | 0.0065, 0.0074, 0.0001 | 0.0035 | 0.0040 | 0.0001 | weak |
| 2.115 | 1 | V4 (Cu d 87%) | C1 (Cr d 84% and Cl p 10%) | 0.0010, 0.0066, 0.0633 | 0.0006 | 0.0037 | 0.0351 | weak |
| 2.135 | 2 | V3 (Cu d 88%) | C1 (Cr d 85% and Cl p 11%) | 0.0021, 0.0018, 0.0006 | 0.0012 | 0.0010 | 0.0004 | weak |
| 2.249 | 2 | V4 (Cu d 89%) | C1 (Cr d 85% and Cl p 11%) | 0.0335, 0.0075, 0.0063 | 0.0198 | 0.0044 | 0.0037 | weak |
| 2.257 | 1 | V5 (Cu d 85%) | C1 (Cr d 84% and Cl p 10%) | 0.0160, 0.0696, 0.0598 | 0.0095 | 0.0412 | 0.0354 | weak |
| 2.317 | 2 | V5 (Cu d 84%) | C1 (Cr d 85% and Cl p 11%) | 0.0704, 0.0155, 0.0182 | 0.0428 | 0.0094 | 0.0110 | weak |
| 2.336 | 1 | V6 (Cu d 77% and Cr d 16%) | C1 (Cr d 84% and Cl p 10%) | 0.0646, 0.0364, 0.0127 | 0.0396 | 0.0223 | 0.0078 | weak |
| 2.394 | 1 | V7 (Cu d 83% and Cr d 10%) | C1 (Cr d 84% and Cl p 10%) | 0.0514, 0.0086, 0.0089 | 0.0323 | 0.0054 | 0.0056 | weak |

At Γ:

| ΔE (eV) | Spin | From | To | r² along x, y, z (Å²) | f along x | f along y | f along z | Kind |
| --- | --- | --- | --- | --- | --- | --- | --- | --- |
| 1.748 | 1 | V1 (Cr d 50%, Cu d 33% and Cl p 15%) | C1 (Cr d 83% and Cl p 12%) | 0.0320, 0.0084, 0.0008 | 0.0147 | 0.0039 | 0.0004 | weak |
| 1.868 | 2 | V1 (Cr d 46%, Cu d 39% and Cl p 14%) | C1 (Cr d 84% and Cl p 12%) | 0.0147, 0.0135, 0.0000 | 0.0072 | 0.0066 | 0.0000 | weak |
| 1.975 | 1 | V2 (Cu d 86% and Cl p 11%) | C1 (Cr d 83% and Cl p 12%) | 0.0054, 0.0013, 0.0038 | 0.0028 | 0.0007 | 0.0020 | weak |
| 2.015 | 1 | V3 (Cu d 87% and Cl p 11%) | C1 (Cr d 83% and Cl p 12%) | 0.0000, 0.0123, 0.0048 | 0.0000 | 0.0065 | 0.0025 | weak |
| 2.066 | 2 | V2 (Cu d 87% and Cl p 11%) | C1 (Cr d 84% and Cl p 12%) | 0.0034, 0.0026, 0.0009 | 0.0019 | 0.0014 | 0.0005 | weak |
| 2.114 | 2 | V3 (Cu d 86% and Cl p 11%) | C1 (Cr d 84% and Cl p 12%) | 0.0010, 0.0010, 0.0004 | 0.0005 | 0.0006 | 0.0002 | forbidden |
| 2.197 | 1 | V4 (Cu d 89%) | C1 (Cr d 83% and Cl p 12%) | 0.0055, 0.0025, 0.0389 | 0.0032 | 0.0014 | 0.0224 | weak |
| 2.322 | 1 | V5 (Cu d 85%) | C1 (Cr d 83% and Cl p 12%) | 0.0031, 0.0794, 0.1173 | 0.0019 | 0.0484 | 0.0715 | allowed |
| 2.329 | 2 | V4 (Cu d 90%) | C1 (Cr d 84% and Cl p 12%) | 0.0113, 0.0055, 0.0024 | 0.0069 | 0.0033 | 0.0015 | weak |
| 2.393 | 1 | V6 (Cu d 73% and Cr d 20%) | C1 (Cr d 83% and Cl p 12%) | 0.0312, 0.0062, 0.0002 | 0.0196 | 0.0039 | 0.0001 | weak |
| 2.399 | 2 | V5 (Cu d 85%) | C1 (Cr d 84% and Cl p 12%) | 0.0289, 0.0314, 0.0584 | 0.0182 | 0.0198 | 0.0368 | weak |
| 2.452 | 1 | V7 (Cu d 85%) | C1 (Cr d 83% and Cl p 12%) | 0.0185, 0.0013, 0.0000 | 0.0119 | 0.0008 | 0.0000 | weak |

At (-0.5, 0, 0.5):

| ΔE (eV) | Spin | From | To | r² along x, y, z (Å²) | f along x | f along y | f along z | Kind |
| --- | --- | --- | --- | --- | --- | --- | --- | --- |
| 1.789 | 1 | V1 (Cr d 68%, Cu d 19% and Cl p 12%) | C1 (Cr d 86% and Cl p 10%) | 0.0277, 0.0047, 0.0195 | 0.0130 | 0.0022 | 0.0091 | weak |
| 1.948 | 2 | V1 (Cr d 60%, Cu d 27% and Cl p 12%) | C1 (Cr d 86% and Cl p 10%) | 0.0002, 0.0189, 0.0038 | 0.0001 | 0.0097 | 0.0019 | weak |
| 2.023 | 1 | V2 (Cu d 89%) | C1 (Cr d 86% and Cl p 10%) | 0.0001, 0.0015, 0.0027 | 0.0001 | 0.0008 | 0.0014 | weak |
| 2.100 | 1 | V3 (Cu d 90%) | C1 (Cr d 86% and Cl p 10%) | 0.0194, 0.0041, 0.0039 | 0.0107 | 0.0022 | 0.0022 | weak |
| 2.110 | 1 | V4 (Cu d 91%) | C1 (Cr d 86% and Cl p 10%) | 0.0147, 0.0129, 0.0339 | 0.0081 | 0.0072 | 0.0188 | weak |
| 2.132 | 2 | V2 (Cu d 90%) | C1 (Cr d 86% and Cl p 10%) | 0.0008, 0.0011, 0.0012 | 0.0004 | 0.0006 | 0.0006 | forbidden |
| 2.204 | 1 | V5 (Cu d 86%) | C1 (Cr d 86% and Cl p 10%) | 0.0060, 0.0046, 0.0334 | 0.0035 | 0.0027 | 0.0193 | weak |
| 2.219 | 2 | V3 (Cu d 89%) | C1 (Cr d 86% and Cl p 10%) | 0.0243, 0.0145, 0.0047 | 0.0141 | 0.0085 | 0.0027 | weak |
| 2.259 | 2 | V4 (Cu d 88%) | C1 (Cr d 86% and Cl p 10%) | 0.0008, 0.0081, 0.0066 | 0.0005 | 0.0048 | 0.0039 | weak |
| 2.297 | 1 | V6 (Cu d 89%) | C1 (Cr d 86% and Cl p 10%) | 0.0977, 0.0006, 0.0016 | 0.0589 | 0.0004 | 0.0010 | allowed |
| 2.332 | 2 | V5 (Cu d 81% and Cr d 11%) | C1 (Cr d 86% and Cl p 10%) | 0.0302, 0.0173, 0.0015 | 0.0185 | 0.0106 | 0.0009 | weak |
| 2.364 | 1 | V7 (Cu d 85%) | C1 (Cr d 86% and Cl p 10%) | 0.0436, 0.0012, 0.0074 | 0.0270 | 0.0007 | 0.0046 | weak |

The lowest transition, at (-0.2, 0.2, 0.5), goes from Cr d 54%, Cu d 31% and Cl p 14% to Cr d 84% and Cl p 10%. It is weak, with f = 0.020 along x. The lowest allowed one at the points listed lies 0.567 eV higher, at (-0.5, 0, 0.5).

#### The spectrum

These are rows of VASP's imaginary part, every 0.1 eV and then every 0.5, on the 5×5×2 mesh, from just under the gap, before any shift.

```
  frequency dependent IMAGINARY DIELECTRIC FUNCTION (independent particle, no local field effects) density-density
     E(ev)      X         Y         Z        XY        YZ        ZX
    1.500000    0.000000    0.000000    0.000000    0.000000    0.000000    0.000000
    1.600000    0.000000    0.000000    0.000000    0.000000    0.000000    0.000000
    1.700000    0.000000    0.000000    0.000000    0.000000    0.000000    0.000000
    1.800000    0.259831    0.099807    0.107874   -0.092210    0.063312   -0.113394
    1.900000    0.185272    0.142638    0.011892   -0.110465   -0.009965    0.013496
    2.000000    0.036887    0.038643    0.043445   -0.021594    0.031704   -0.026359
    2.100000    0.135836    0.156735    0.328138   -0.063986    0.148754   -0.083184
    2.200000    0.058457    0.031100    0.027835   -0.017481   -0.006886    0.030709
    2.300000    0.512771    0.428725    0.537307   -0.069148    0.362855    0.150670
    2.400000    0.945888    0.865795    0.355238   -0.378254    0.288167    0.098373
    2.500000    0.360451    0.324279    0.277107   -0.071146    0.102217    0.214235
    2.600000    0.008011    0.028663    0.022327    0.011562   -0.019805   -0.009256
    2.700000    0.345302    0.128455    0.106851    0.107161   -0.006200    0.086021
    2.800000    0.695102    0.497771    0.228604   -0.166559   -0.045627    0.043367
    2.900000    0.400637    0.415449    0.178833    0.022680   -0.055642   -0.074714
    3.000000    0.626035    0.656931    0.578351    0.083299   -0.182879   -0.170477
    3.100000    0.617595    0.582012    0.371208    0.014823   -0.025481   -0.062435
    3.200000    1.091519    0.580614    0.690662   -0.035783    0.063581   -0.150246
    3.300000    0.451377    0.636305    1.066717    0.044343   -0.017084   -0.082392
    3.400000    0.330479    0.213909    0.761069    0.101136    0.021270   -0.075727
    3.500000    0.224714    0.335698    1.117945    0.000031    0.249839    0.007807
    3.600000    0.267295    0.413517    0.299952   -0.013098    0.104309    0.021974
    3.700000    0.137049    0.177315    0.341086   -0.030725    0.073806    0.033873
    3.800000    0.440538    0.391109    1.030373    0.055979    0.005777   -0.084109
    3.900000    0.271771    0.327111    0.718488    0.089088    0.141816    0.102672
    4.000000    0.840512    0.844914    0.610216   -0.024276   -0.004189   -0.119171
    4.100000    1.659130    1.337051    0.934609   -0.163197    0.183672   -0.234997
    4.200000    1.431723    0.856187    0.481806   -0.309441   -0.094294    0.008278
    4.300000    1.200001    0.842053    0.551583   -0.076197   -0.071297    0.021783
    4.400000    1.119015    0.870771    0.604554    0.128600    0.062232    0.147018
    4.500000    0.827865    1.123817    1.160395    0.017047    0.001828    0.009885
    4.600000    0.764896    1.094786    2.114307    0.194289   -0.030482   -0.018054
    4.700000    0.808240    0.883599    5.127786    0.029927   -0.047163   -0.139377
    4.800000    1.158913    0.999552    9.503328    0.031903   -0.106617    0.081894
    4.900000    1.417260    1.076311    2.266351   -0.149920    0.016785    0.042639
    5.000000    1.134997    1.224820    0.646062    0.031390    0.054922    0.115167
    5.100000    0.884700    0.982732    0.679012   -0.127903    0.170064    0.042235
    5.200000    0.812318    0.669486    0.528735    0.100793   -0.003791    0.194849
    5.300000    1.352221    1.115731    0.906502   -0.082627   -0.020742    0.107046
    5.400000    1.443200    0.958213    0.649460   -0.253922    0.209089    0.000360
    5.500000    3.333274    1.828759    1.527126   -0.488094    0.053047    0.458288
    5.600000    3.068505    2.267287    1.179198   -0.782695    0.310089    0.053923
    5.700000    3.130531    2.352727    0.874007   -0.598297    0.165466    0.243492
    5.800000    3.132129    3.048443    1.193120   -0.386616    0.131596    0.072760
    5.900000    2.912669    3.216730    1.070942    0.040103    0.201623    0.019024
    6.000000    3.258380    3.670259    1.354649    0.610270   -0.043841    0.155315
    6.100000    1.868068    2.074707    1.466947    0.208506   -0.068313    0.131323
    6.200000    1.726505    1.995490    1.963496    0.172625   -0.306768   -0.236994
    6.300000    1.924670    2.161547    1.732767    0.077769    0.005219   -0.125635
    6.400000    2.519862    2.825760    1.941221    0.254904   -0.139807    0.028820
    6.500000    2.712297    2.715739    1.553639    0.266655   -0.061746    0.001764
    6.600000    2.832055    3.145264    2.022944   -0.025688    0.145654    0.117724
    6.700000    2.985572    3.331865    2.239424    0.204126    0.098487   -0.028515
    6.800000    2.756982    2.567572    2.281696   -0.140057    0.216226    0.054889
    6.900000    2.649030    2.952340    2.561096   -0.017832   -0.102952    0.004852
    7.000000    2.978602    2.787847    2.790516   -0.048464    0.121561    0.046348
    7.100000    3.218918    2.924620    2.531062   -0.225495    0.133353   -0.015904
    7.200000    3.072964    3.002294    2.546473   -0.334235    0.176545   -0.009662
    7.300000    3.619504    2.981530    2.201038   -0.432813    0.094165    0.099248
    7.400000    3.651075    3.176157    2.358347   -0.187645   -0.056707    0.061830
    7.500000    3.655313    3.130185    2.544734   -0.277128   -0.004284    0.163184
    7.600000    4.365042    4.152149    2.837389   -0.137109   -0.290085    0.067583
    7.700000    6.372747    5.889811    2.810230    0.193815    0.117962   -0.106282
    7.800000    5.004866    5.307977    2.774395    0.041102    0.140971    0.068511
    7.900000    3.996311    4.839660    2.697000   -0.155127    0.022831    0.015476
    8.000000    3.814955    4.007907    2.720808   -0.081790    0.067485    0.070586
    8.100000    4.061257    3.986700    2.704205   -0.025773   -0.029641    0.042637
    8.200000    3.736822    3.831595    2.576224    0.034064   -0.124655   -0.044800
    8.300000    3.415476    3.338995    2.589465   -0.052513   -0.023891   -0.156497
    8.400000    3.502209    3.964689    2.927196    0.276830   -0.141382   -0.042436
    8.500000    3.747311    3.687208    3.043542    0.131715   -0.131738   -0.214654
    8.600000    3.335678    3.434741    2.675237    0.081880   -0.140176   -0.149062
    8.700000    3.519479    3.962985    3.500344    0.161055   -0.352083    0.032430
    8.800000    3.368496    3.823120    3.594444    0.130758   -0.069035    0.014783
    8.900000    3.627813    3.687841    4.148473   -0.040747   -0.048776   -0.051372
    9.000000    3.825962    3.716345    3.860583    0.009388    0.038469   -0.099724
    9.100000    3.562540    3.714813    3.389614   -0.014759   -0.038533    0.041278
    9.200000    3.874567    3.761871    3.336876   -0.076874    0.135246    0.097016
    9.300000    3.970191    3.542578    3.221260   -0.097474    0.088288    0.089352
    9.400000    4.013173    3.875411    3.281661   -0.136371    0.043181    0.068731
    9.500000    4.009393    4.050392    3.276649   -0.045305    0.159882    0.007049
    9.600000    4.556096    4.388789    3.316886    0.005887    0.137323    0.076260
    9.700000    4.250036    4.204411    3.240253    0.100058    0.062705    0.100201
    9.800000    4.284886    4.438880    3.608458    0.118459   -0.037140   -0.021271
    9.900000    4.427391    4.597773    3.459922   -0.076028   -0.076416   -0.091042
   10.000000    4.255549    4.394612    3.296718   -0.169847   -0.079058   -0.018298
   10.100000    4.423772    4.278698    3.617672   -0.126263    0.036736    0.082380
   10.200000    3.893897    3.836501    3.269420    0.123585   -0.047048    0.020901
   10.300000    4.031532    4.057837    3.218388    0.157778   -0.001099    0.040026
   10.400000    3.694322    3.803422    3.139538    0.224643    0.108197    0.027479
   10.500000    3.768682    3.909374    3.301747    0.027438   -0.043926   -0.063085
   10.600000    3.938352    3.626523    3.159804    0.047758    0.003936    0.112093
   10.700000    3.624005    3.567062    3.320440    0.014868    0.074550    0.058739
   10.800000    3.767848    3.788016    3.836759   -0.055142    0.062347    0.226251
   10.900000    3.374885    3.476324    3.202619    0.159154   -0.010011    0.056967
   11.000000    3.538984    3.640133    3.465078    0.059874    0.018307    0.039891
   11.100000    3.300576    3.307259    3.148041    0.155773    0.007853    0.056669
   11.200000    3.436003    3.403416    3.300564    0.016033    0.111009    0.057034
   11.300000    3.460998    3.180238    3.291122   -0.047611    0.169604    0.237356
   11.400000    3.462112    3.222193    3.526632   -0.103019    0.013702    0.208711
   11.500000    3.616054    3.301818    3.871382   -0.136647    0.097082    0.102748
   11.600000    3.760063    3.459941    3.533157   -0.362391    0.111658    0.043420
   11.700000    3.631240    3.645442    3.510173   -0.244196    0.211110    0.056779
   12.000000    3.464964    3.594677    3.384597    0.051714    0.262771    0.139497
   12.500000    3.249443    3.388489    3.326790    0.061493    0.007349    0.032616
   13.000000    2.942206    2.935883    3.094726   -0.104701    0.025931    0.031509
   13.500000    2.522147    2.687146    2.705821   -0.034479   -0.032582    0.002242
   14.000000    2.247073    2.181588    2.297239   -0.004811    0.035225   -0.023952
   14.500000    2.063720    1.871287    2.288884   -0.048400    0.029892   -0.057168
   15.000000    1.664343    1.655739    1.906469   -0.003601    0.004703   -0.031551
   15.500000    1.328911    1.246022    1.551449   -0.034733    0.022201   -0.008071
   16.000000    1.126370    1.134012    1.556459   -0.001351   -0.014959   -0.012385
   16.500000    1.010377    0.963053    1.241961   -0.021048   -0.005086    0.001197
   17.000000    0.898245    0.913567    1.197525    0.006465    0.005355    0.042240
   17.500000    0.835086    0.821478    1.026431    0.010476   -0.036956    0.001020
   18.000000    0.771755    0.809091    0.953287    0.039006   -0.027727   -0.024919
   18.500000    0.732321    0.760069    0.909117    0.014800   -0.060308   -0.048372
   19.000000    0.676280    0.742114    0.851215    0.032177   -0.008024   -0.004629
   19.500000    0.676677    0.694416    0.703664    0.026420   -0.028795   -0.010855
   20.000000    0.618544    0.684372    0.633797    0.021466   -0.026148   -0.013750
   20.500000    0.555869    0.580224    0.592314    0.025595   -0.024139   -0.019376
   21.000000    0.496892    0.530986    0.529831    0.027938   -0.014250   -0.003645
   21.500000    0.433467    0.456034    0.461115    0.013874   -0.013264   -0.013802
   22.000000    0.368308    0.399275    0.430625    0.015807   -0.007364   -0.000487
   22.500000    0.346160    0.334302    0.383570   -0.002033   -0.011562   -0.008835
```

Every transition under 30 eV was moved up by the 1.563 eV that brings the gap to HSE06's, with its dipole kept, and ε₁ was found again. That takes the mean static permittivity from 3.71 to 3.26, with principal values from 3.15 to 3.35.

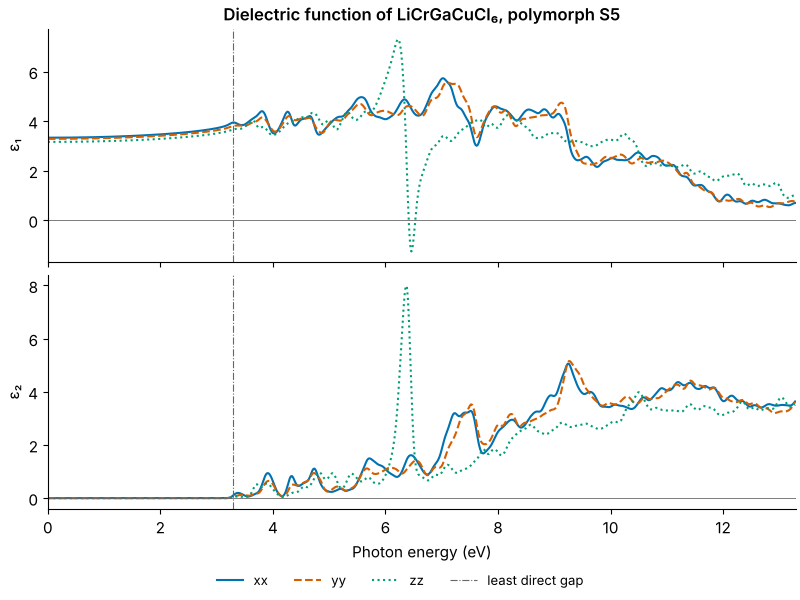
The real (top) and imaginary (bottom) diagonal parts of the dielectric tensor from independent transitions in r²SCAN+rVV10+U, moved up by 1.56 eV to HSE06's gap, smoothed by 0.05 eV.

The table gives the tensor that results, in the axes above, each value as a mean over 0.02 eV. The complex index is n + ik = √ε, the absorption coefficient is α = 4πk/λ, and the reflectance face on is |(√ε − 1)/(√ε + 1)|². In the table n, k and α are those of the mean of the tensor's diagonal, and R is the mean over its three principal polarisations.

| Energy (eV) | ε₁ xx | ε₁ yy | ε₁ zz | ε₁ xy | ε₁ xz | ε₁ yz | ε₂ xx | ε₂ yy | ε₂ zz | ε₂ xy | ε₂ xz | ε₂ yz | n | k | α (1/µm) | R (%) |
| --- | --- | --- | --- | --- | --- | --- | --- | --- | --- | --- | --- | --- | --- | --- | --- | --- |
| 0.0 | 3.33 | 3.28 | 3.16 | -0.04 | 0.01 | 0.04 | 0.00 | 0.00 | 0.00 | 0.00 | 0.00 | 0.00 | 1.805 | 0.000 | 0.00 | 8.2 |
| 0.5 | 3.34 | 3.29 | 3.17 | -0.04 | 0.01 | 0.04 | 0.00 | 0.00 | 0.00 | 0.00 | 0.00 | 0.00 | 1.807 | 0.000 | 0.00 | 8.3 |
| 1.0 | 3.36 | 3.31 | 3.19 | -0.04 | 0.01 | 0.04 | 0.00 | 0.00 | 0.00 | 0.00 | 0.00 | 0.00 | 1.813 | 0.000 | 0.00 | 8.4 |
| 1.5 | 3.40 | 3.35 | 3.23 | -0.04 | 0.01 | 0.04 | 0.00 | 0.00 | 0.00 | 0.00 | 0.00 | 0.00 | 1.824 | 0.000 | 0.00 | 8.5 |
| 2.0 | 3.46 | 3.41 | 3.28 | -0.05 | 0.01 | 0.05 | 0.00 | 0.00 | 0.00 | 0.00 | 0.00 | 0.00 | 1.840 | 0.000 | 0.00 | 8.7 |
| 2.3 | 3.52 | 3.46 | 3.33 | -0.05 | 0.01 | 0.05 | 0.00 | 0.00 | 0.00 | 0.00 | 0.00 | 0.00 | 1.853 | 0.000 | 0.00 | 8.9 |
| 2.4 | 3.54 | 3.47 | 3.35 | -0.05 | 0.01 | 0.05 | 0.00 | 0.00 | 0.00 | 0.00 | 0.00 | 0.00 | 1.858 | 0.000 | 0.00 | 9.0 |
| 2.5 | 3.56 | 3.49 | 3.37 | -0.05 | 0.01 | 0.06 | 0.00 | 0.00 | 0.00 | 0.00 | 0.00 | 0.00 | 1.864 | 0.000 | 0.00 | 9.1 |
| 2.6 | 3.58 | 3.52 | 3.39 | -0.06 | 0.01 | 0.06 | 0.00 | 0.00 | 0.00 | 0.00 | 0.00 | 0.00 | 1.870 | 0.000 | 0.00 | 9.2 |
| 2.7 | 3.61 | 3.54 | 3.41 | -0.06 | 0.01 | 0.06 | 0.00 | 0.00 | 0.00 | 0.00 | 0.00 | 0.00 | 1.876 | 0.000 | 0.00 | 9.3 |
| 2.8 | 3.64 | 3.57 | 3.44 | -0.06 | 0.01 | 0.07 | 0.00 | 0.00 | 0.00 | 0.00 | 0.00 | 0.00 | 1.884 | 0.000 | 0.00 | 9.4 |
| 2.9 | 3.67 | 3.60 | 3.47 | -0.07 | 0.01 | 0.07 | 0.00 | 0.00 | 0.00 | 0.00 | 0.00 | 0.00 | 1.892 | 0.000 | 0.00 | 9.5 |
| 3.0 | 3.71 | 3.63 | 3.50 | -0.07 | 0.01 | 0.08 | 0.00 | 0.00 | 0.00 | 0.00 | 0.00 | 0.00 | 1.902 | 0.000 | 0.00 | 9.7 |
| 3.1 | 3.76 | 3.67 | 3.54 | -0.08 | 0.00 | 0.08 | 0.00 | 0.00 | 0.00 | 0.00 | 0.00 | 0.00 | 1.913 | 0.000 | 0.00 | 9.8 |
| 3.2 | 3.84 | 3.73 | 3.59 | -0.09 | 0.00 | 0.10 | 0.00 | 0.00 | 0.00 | 0.00 | 0.00 | 0.00 | 1.928 | 0.000 | 0.00 | 10.0 |
| 3.3 | 4.04 | 3.84 | 3.68 | -0.16 | -0.05 | 0.14 | 0.10 | 0.04 | 0.01 | -0.04 | -0.02 | 0.01 | 1.963 | 0.013 | 0.43 | 10.6 |
| 3.4 | 3.83 | 3.83 | 3.66 | -0.08 | 0.07 | 0.10 | 0.21 | 0.13 | 0.15 | 0.04 | -0.02 | 0.08 | 1.942 | 0.042 | 1.44 | 10.3 |
| 3.5 | 3.82 | 3.80 | 3.77 | -0.04 | -0.01 | 0.16 | 0.08 | 0.17 | 0.03 | -0.03 | 0.02 | 0.02 | 1.949 | 0.024 | 0.85 | 10.4 |
| 3.6 | 4.04 | 3.92 | 3.95 | -0.10 | -0.02 | 0.20 | 0.07 | 0.09 | 0.10 | -0.04 | -0.06 | 0.08 | 1.992 | 0.022 | 0.79 | 11.0 |
| 3.7 | 4.16 | 3.98 | 4.01 | -0.14 | 0.00 | 0.21 | 0.19 | 0.24 | 0.94 | -0.14 | -0.25 | 0.41 | 2.016 | 0.114 | 4.26 | 11.6 |
| 3.8 | 4.64 | 4.37 | 3.97 | -0.28 | 0.04 | 0.28 | 0.29 | 0.18 | 0.22 | -0.01 | 0.09 | 0.11 | 2.081 | 0.056 | 2.16 | 12.3 |
| 3.9 | 3.82 | 3.96 | 3.70 | 0.05 | 0.19 | 0.04 | 1.17 | 0.74 | 0.57 | -0.43 | -0.13 | 0.34 | 1.967 | 0.210 | 8.32 | 11.3 |
| 4.0 | 3.15 | 3.46 | 3.38 | 0.19 | -0.05 | -0.24 | 0.74 | 0.61 | 0.35 | -0.14 | 0.23 | 0.24 | 1.832 | 0.154 | 6.25 | 9.0 |
| 4.1 | 3.62 | 3.59 | 3.50 | 0.11 | -0.10 | -0.22 | 0.17 | 0.17 | 0.09 | -0.04 | 0.06 | 0.04 | 1.890 | 0.037 | 1.56 | 9.5 |
| 4.2 | 4.16 | 3.99 | 3.79 | 0.02 | 0.01 | -0.12 | 0.01 | 0.04 | 0.03 | 0.01 | -0.01 | -0.03 | 1.995 | 0.006 | 0.27 | 11.0 |
| 4.3 | 4.86 | 4.55 | 4.00 | -0.54 | 0.04 | -0.15 | 0.80 | 0.37 | 0.12 | -0.18 | 0.10 | -0.04 | 2.117 | 0.101 | 4.42 | 12.9 |
| 4.4 | 3.71 | 4.11 | 4.02 | 0.23 | -0.18 | 0.01 | 0.36 | 0.34 | 0.17 | 0.01 | -0.04 | -0.05 | 1.988 | 0.072 | 3.22 | 11.0 |
| 4.5 | 4.13 | 4.18 | 4.32 | 0.11 | -0.15 | -0.15 | 0.45 | 0.43 | 0.25 | 0.04 | -0.10 | -0.12 | 2.055 | 0.092 | 4.20 | 12.0 |
| 4.6 | 4.07 | 4.03 | 4.01 | -0.02 | 0.03 | 0.10 | 0.56 | 0.63 | 0.31 | 0.03 | -0.10 | -0.02 | 2.013 | 0.124 | 5.77 | 11.5 |
| 4.7 | 4.56 | 4.40 | 4.49 | 0.05 | -0.12 | -0.02 | 1.06 | 1.14 | 0.64 | 0.12 | -0.25 | -0.17 | 2.129 | 0.221 | 10.55 | 13.5 |
| 4.8 | 3.40 | 3.90 | 4.41 | 0.00 | 0.24 | 0.06 | 0.75 | 0.85 | 1.00 | -0.15 | -0.10 | -0.02 | 1.988 | 0.218 | 10.62 | 11.4 |
| 4.9 | 3.60 | 3.45 | 3.69 | 0.01 | 0.13 | 0.13 | 0.29 | 0.27 | 0.54 | 0.06 | -0.08 | 0.01 | 1.894 | 0.096 | 4.77 | 9.6 |
| 5.0 | 3.85 | 3.94 | 4.16 | -0.08 | 0.14 | 0.14 | 0.19 | 0.20 | 0.68 | 0.05 | -0.03 | 0.00 | 1.998 | 0.089 | 4.53 | 11.2 |
| 5.1 | 4.11 | 4.12 | 3.47 | -0.06 | 0.11 | 0.03 | 0.24 | 0.41 | 1.04 | 0.01 | 0.04 | 0.34 | 1.980 | 0.142 | 7.36 | 11.2 |
| 5.2 | 4.31 | 4.08 | 3.93 | -0.06 | 0.05 | -0.07 | 0.40 | 0.38 | 0.30 | -0.02 | -0.01 | 0.06 | 2.028 | 0.089 | 4.70 | 11.6 |
| 5.3 | 4.38 | 4.23 | 4.47 | 0.03 | 0.06 | -0.01 | 0.16 | 0.19 | 0.42 | 0.03 | 0.09 | 0.11 | 2.089 | 0.061 | 3.28 | 12.5 |
| 5.4 | 4.49 | 4.38 | 4.11 | -0.08 | 0.11 | 0.08 | 0.31 | 0.41 | 1.12 | 0.03 | 0.03 | 0.20 | 2.085 | 0.146 | 8.00 | 12.7 |
| 5.5 | 4.94 | 4.65 | 3.97 | -0.14 | -0.08 | -0.06 | 0.64 | 0.67 | 0.83 | 0.04 | 0.04 | 0.00 | 2.132 | 0.167 | 9.31 | 13.3 |
| 5.6 | 4.89 | 4.57 | 4.26 | -0.25 | 0.01 | 0.14 | 1.17 | 1.18 | 0.62 | 0.02 | -0.13 | 0.12 | 2.151 | 0.229 | 13.02 | 13.8 |
| 5.7 | 4.50 | 4.21 | 4.33 | -0.13 | 0.27 | -0.14 | 1.90 | 1.26 | 1.06 | -0.19 | -0.31 | 0.17 | 2.111 | 0.333 | 19.22 | 13.8 |
| 5.8 | 4.18 | 4.31 | 4.52 | 0.13 | 0.20 | -0.09 | 1.45 | 0.87 | 0.54 | -0.22 | 0.01 | -0.08 | 2.095 | 0.227 | 13.35 | 13.1 |
| 5.9 | 4.29 | 4.48 | 5.01 | 0.12 | 0.22 | -0.06 | 1.32 | 1.02 | 0.48 | 0.01 | 0.10 | -0.09 | 2.154 | 0.219 | 13.08 | 13.9 |
| 6.0 | 3.98 | 4.40 | 5.60 | 0.03 | -0.03 | 0.01 | 1.13 | 1.08 | 0.84 | 0.11 | 0.11 | -0.04 | 2.171 | 0.234 | 14.21 | 14.1 |
| 6.1 | 4.20 | 4.24 | 6.31 | 0.08 | 0.01 | -0.01 | 0.95 | 1.19 | 1.43 | 0.07 | 0.02 | 0.06 | 2.234 | 0.266 | 16.47 | 14.9 |
| 6.2 | 4.41 | 4.19 | 7.19 | -0.16 | 0.00 | -0.03 | 0.77 | 1.15 | 2.70 | 0.11 | -0.11 | -0.04 | 2.318 | 0.332 | 20.87 | 16.2 |
| 6.3 | 4.88 | 4.41 | 5.97 | -0.24 | 0.28 | 0.04 | 1.00 | 0.78 | 6.89 | -0.04 | -0.16 | -0.11 | 2.339 | 0.617 | 39.40 | 19.1 |
| 6.4 | 4.74 | 4.56 | -0.81 | -0.13 | 0.09 | 0.14 | 1.75 | 1.18 | 10.79 | -0.05 | 0.07 | -0.06 | 2.026 | 1.129 | 73.22 | 24.9 |
| 6.5 | 4.38 | 4.61 | -0.68 | -0.09 | 0.17 | 0.14 | 1.74 | 1.52 | 1.27 | -0.21 | 0.13 | 0.11 | 1.721 | 0.439 | 28.92 | 20.8 |
| 6.6 | 4.21 | 4.35 | 1.56 | -0.11 | 0.01 | 0.11 | 1.37 | 1.54 | 0.95 | -0.16 | 0.04 | 0.02 | 1.869 | 0.344 | 23.03 | 10.5 |
| 6.7 | 4.54 | 4.27 | 2.24 | 0.02 | 0.22 | 0.07 | 0.88 | 0.92 | 0.70 | -0.08 | 0.06 | 0.28 | 1.932 | 0.216 | 14.65 | 10.4 |
| 6.8 | 5.19 | 5.00 | 2.94 | -0.27 | 0.11 | 0.07 | 0.82 | 0.89 | 0.64 | 0.08 | 0.12 | 0.08 | 2.100 | 0.187 | 12.88 | 12.7 |
| 6.9 | 5.27 | 4.99 | 2.98 | -0.33 | 0.06 | 0.19 | 1.36 | 1.32 | 1.04 | -0.11 | 0.09 | 0.00 | 2.121 | 0.293 | 20.50 | 13.5 |
| 7.0 | 5.71 | 5.33 | 3.47 | -0.15 | 0.18 | -0.06 | 1.69 | 0.97 | 0.92 | -0.16 | 0.28 | 0.10 | 2.215 | 0.270 | 19.14 | 14.7 |
| 7.1 | 5.37 | 5.54 | 3.26 | -0.29 | -0.02 | 0.14 | 2.23 | 1.73 | 1.33 | -0.18 | 0.16 | 0.03 | 2.210 | 0.399 | 28.71 | 15.3 |
| 7.2 | 5.32 | 5.52 | 3.21 | 0.00 | 0.22 | -0.11 | 3.36 | 2.07 | 0.99 | -0.55 | 0.20 | 0.17 | 2.218 | 0.482 | 35.18 | 16.0 |
| 7.3 | 4.48 | 5.72 | 3.59 | 0.25 | -0.14 | -0.13 | 2.77 | 2.65 | 0.89 | -0.72 | 0.21 | 0.09 | 2.197 | 0.479 | 35.43 | 15.9 |
| 7.4 | 4.22 | 4.78 | 3.65 | 0.88 | -0.02 | -0.07 | 3.46 | 3.20 | 1.07 | -0.48 | 0.16 | 0.18 | 2.140 | 0.602 | 45.17 | 16.6 |
| 7.5 | 4.25 | 4.80 | 3.82 | 0.87 | -0.02 | -0.28 | 3.28 | 3.56 | 1.30 | 0.08 | 0.20 | 0.25 | 2.164 | 0.627 | 47.64 | 16.9 |
| 7.6 | 2.74 | 3.06 | 3.90 | 0.12 | -0.20 | -0.27 | 2.77 | 3.08 | 1.52 | 0.60 | 0.22 | -0.21 | 1.910 | 0.643 | 49.56 | 14.4 |
| 7.7 | 3.45 | 3.81 | 4.31 | -0.05 | -0.26 | -0.09 | 1.55 | 2.07 | 1.70 | -0.02 | 0.12 | 0.03 | 2.012 | 0.440 | 34.35 | 13.2 |
| 7.8 | 4.11 | 4.17 | 3.50 | 0.06 | -0.06 | 0.04 | 1.93 | 2.08 | 1.56 | 0.12 | -0.11 | -0.11 | 2.033 | 0.457 | 36.15 | 13.5 |
| 7.9 | 4.48 | 4.52 | 3.79 | 0.14 | 0.04 | -0.08 | 1.99 | 2.24 | 1.92 | 0.17 | -0.09 | -0.03 | 2.120 | 0.483 | 38.70 | 14.9 |
| 8.0 | 4.52 | 4.40 | 3.52 | -0.02 | -0.02 | 0.02 | 2.47 | 2.87 | 1.70 | 0.35 | -0.16 | -0.27 | 2.112 | 0.555 | 45.00 | 15.4 |
| 8.1 | 4.50 | 4.50 | 4.12 | -0.28 | 0.12 | 0.23 | 2.52 | 2.33 | 1.47 | 0.08 | 0.12 | 0.05 | 2.148 | 0.491 | 40.27 | 15.4 |
| 8.2 | 4.32 | 4.24 | 4.20 | -0.08 | -0.06 | 0.13 | 2.91 | 3.17 | 2.12 | 0.01 | 0.14 | 0.20 | 2.157 | 0.633 | 52.63 | 16.8 |
| 8.3 | 3.99 | 3.58 | 4.21 | -0.26 | 0.00 | 0.14 | 2.99 | 3.19 | 2.36 | 0.15 | 0.05 | 0.27 | 2.095 | 0.679 | 57.14 | 16.7 |
| 8.4 | 4.22 | 4.23 | 4.18 | -0.24 | 0.02 | -0.12 | 2.52 | 2.55 | 2.51 | -0.13 | -0.12 | 0.12 | 2.136 | 0.591 | 50.34 | 16.1 |
| 8.5 | 4.50 | 4.05 | 3.82 | -0.21 | 0.00 | 0.12 | 2.78 | 2.86 | 2.50 | -0.02 | 0.07 | 0.16 | 2.128 | 0.637 | 54.92 | 16.5 |
| 8.6 | 4.41 | 4.18 | 3.36 | -0.24 | -0.11 | 0.03 | 3.12 | 2.99 | 2.91 | -0.22 | 0.13 | 0.06 | 2.118 | 0.710 | 61.85 | 17.2 |
| 8.7 | 4.21 | 4.20 | 3.29 | -0.14 | -0.06 | -0.01 | 3.43 | 3.04 | 2.49 | -0.26 | 0.05 | 0.17 | 2.100 | 0.712 | 62.76 | 16.9 |
| 8.8 | 4.69 | 4.43 | 3.33 | -0.16 | 0.09 | -0.14 | 3.21 | 3.04 | 2.41 | -0.39 | -0.01 | 0.23 | 2.146 | 0.674 | 60.07 | 17.0 |
| 8.9 | 4.67 | 4.60 | 3.78 | 0.18 | 0.02 | -0.20 | 3.94 | 3.23 | 2.48 | -0.32 | 0.12 | -0.01 | 2.209 | 0.729 | 65.72 | 18.3 |
| 9.0 | 4.19 | 4.43 | 3.62 | 0.03 | 0.04 | -0.08 | 3.79 | 3.33 | 2.66 | -0.18 | 0.05 | 0.08 | 2.157 | 0.756 | 68.93 | 18.1 |
| 9.1 | 4.65 | 4.88 | 3.54 | 0.20 | -0.13 | -0.17 | 4.58 | 3.99 | 3.02 | -0.47 | 0.23 | 0.11 | 2.257 | 0.856 | 78.93 | 20.3 |
| 9.2 | 4.06 | 4.71 | 3.17 | 0.31 | -0.10 | 0.14 | 4.65 | 4.75 | 2.71 | 0.03 | 0.02 | -0.17 | 2.196 | 0.920 | 85.75 | 20.3 |
| 9.3 | 2.43 | 3.18 | 3.16 | 0.12 | 0.01 | 0.02 | 4.20 | 4.69 | 2.49 | 0.11 | 0.03 | 0.19 | 1.964 | 0.966 | 91.07 | 19.2 |
| 9.4 | 2.34 | 2.75 | 3.19 | 0.01 | -0.07 | -0.17 | 4.10 | 4.58 | 2.73 | -0.15 | 0.09 | 0.22 | 1.931 | 0.985 | 93.83 | 19.4 |
| 9.5 | 2.23 | 1.88 | 3.17 | 0.16 | 0.00 | -0.07 | 3.89 | 4.36 | 2.70 | -0.17 | 0.03 | 0.02 | 1.845 | 0.990 | 95.29 | 19.1 |
| 9.6 | 2.53 | 2.16 | 2.98 | 0.19 | -0.07 | -0.21 | 3.95 | 4.01 | 2.79 | 0.00 | 0.03 | -0.04 | 1.866 | 0.961 | 93.46 | 18.5 |
| 9.7 | 2.30 | 2.27 | 3.03 | 0.17 | -0.15 | -0.13 | 4.06 | 3.73 | 2.72 | 0.01 | 0.05 | -0.06 | 1.851 | 0.946 | 93.00 | 18.1 |
| 9.8 | 2.10 | 2.22 | 3.11 | 0.21 | -0.23 | -0.05 | 3.32 | 3.39 | 2.47 | 0.00 | -0.10 | -0.19 | 1.790 | 0.855 | 84.88 | 16.2 |
| 9.9 | 2.34 | 2.54 | 3.23 | 0.23 | -0.03 | -0.06 | 3.55 | 3.50 | 2.70 | 0.01 | -0.23 | -0.05 | 1.862 | 0.872 | 87.51 | 17.0 |
| 10.0 | 2.49 | 2.35 | 3.26 | 0.03 | -0.11 | -0.04 | 3.28 | 3.45 | 2.71 | 0.17 | -0.17 | -0.06 | 1.850 | 0.851 | 86.20 | 16.5 |
| 10.1 | 2.34 | 2.52 | 3.10 | 0.01 | 0.04 | -0.05 | 3.51 | 3.42 | 2.85 | 0.08 | -0.31 | -0.11 | 1.853 | 0.881 | 90.15 | 17.0 |
| 10.2 | 2.42 | 2.64 | 3.44 | 0.08 | 0.08 | -0.17 | 3.62 | 3.82 | 2.99 | 0.14 | -0.13 | -0.26 | 1.913 | 0.908 | 93.89 | 18.0 |
| 10.3 | 2.37 | 2.38 | 3.28 | -0.02 | 0.05 | 0.26 | 3.39 | 3.93 | 3.58 | 0.20 | -0.06 | -0.26 | 1.896 | 0.958 | 99.98 | 18.7 |
| 10.4 | 2.55 | 2.14 | 3.17 | -0.08 | 0.05 | 0.21 | 3.28 | 3.49 | 3.46 | 0.12 | -0.02 | -0.02 | 1.861 | 0.917 | 96.62 | 17.7 |
| 10.5 | 2.75 | 2.40 | 2.64 | -0.02 | 0.09 | 0.18 | 3.61 | 3.53 | 4.22 | 0.03 | -0.06 | -0.05 | 1.895 | 0.998 | 106.26 | 19.2 |
| 10.6 | 2.45 | 2.48 | 2.16 | -0.14 | 0.16 | 0.08 | 4.02 | 4.03 | 3.69 | 0.09 | -0.08 | 0.11 | 1.862 | 1.051 | 112.92 | 19.9 |
| 10.7 | 2.64 | 2.44 | 2.23 | -0.09 | 0.20 | 0.12 | 3.60 | 3.52 | 3.30 | -0.10 | 0.06 | 0.00 | 1.827 | 0.951 | 103.10 | 17.9 |
| 10.8 | 2.58 | 2.31 | 2.43 | -0.03 | 0.15 | 0.10 | 3.95 | 3.87 | 3.46 | -0.08 | 0.08 | 0.10 | 1.860 | 1.011 | 110.62 | 19.1 |
| 10.9 | 2.39 | 2.44 | 2.24 | -0.08 | 0.06 | 0.03 | 4.40 | 4.03 | 3.37 | -0.33 | 0.15 | 0.04 | 1.864 | 1.055 | 116.60 | 19.9 |
| 11.0 | 2.25 | 2.44 | 2.22 | 0.13 | -0.01 | 0.07 | 3.96 | 4.08 | 3.29 | -0.05 | 0.05 | 0.08 | 1.833 | 1.029 | 114.76 | 19.3 |
| 11.1 | 2.21 | 2.30 | 2.22 | 0.13 | 0.08 | 0.01 | 3.93 | 4.14 | 3.28 | 0.02 | 0.12 | 0.14 | 1.822 | 1.037 | 116.72 | 19.3 |
| 11.2 | 1.94 | 1.97 | 2.11 | 0.17 | -0.01 | -0.09 | 4.44 | 4.22 | 3.32 | 0.04 | 0.01 | 0.08 | 1.799 | 1.109 | 125.95 | 20.6 |
| 11.3 | 1.77 | 1.78 | 2.21 | 0.03 | -0.08 | -0.10 | 4.09 | 3.82 | 3.17 | 0.08 | 0.12 | 0.07 | 1.744 | 1.059 | 121.31 | 19.4 |
| 11.4 | 1.67 | 1.79 | 2.07 | -0.08 | -0.07 | -0.08 | 4.39 | 4.50 | 3.63 | 0.09 | -0.09 | -0.07 | 1.789 | 1.166 | 134.68 | 21.7 |
| 11.5 | 1.37 | 1.39 | 1.85 | -0.05 | 0.10 | 0.01 | 3.87 | 3.94 | 3.21 | -0.02 | 0.01 | -0.04 | 1.661 | 1.105 | 128.85 | 20.0 |
| 11.6 | 1.38 | 1.23 | 2.06 | 0.12 | 0.09 | 0.09 | 3.95 | 4.23 | 3.29 | 0.00 | 0.02 | -0.04 | 1.686 | 1.134 | 133.28 | 20.8 |
| 11.7 | 1.08 | 1.11 | 1.69 | 0.20 | 0.05 | 0.01 | 4.33 | 4.16 | 3.46 | -0.13 | 0.11 | -0.01 | 1.656 | 1.203 | 142.68 | 22.1 |
| 11.8 | 1.32 | 1.36 | 1.78 | 0.17 | 0.00 | 0.06 | 4.17 | 4.09 | 3.48 | 0.15 | -0.01 | -0.02 | 1.683 | 1.162 | 138.95 | 21.3 |
| 11.9 | 0.74 | 0.77 | 1.59 | 0.03 | 0.03 | 0.07 | 4.03 | 4.08 | 3.04 | 0.23 | 0.01 | 0.00 | 1.564 | 1.189 | 143.37 | 21.7 |
| 12.0 | 0.93 | 0.86 | 1.81 | -0.12 | -0.02 | -0.03 | 3.41 | 3.60 | 3.01 | 0.19 | 0.02 | 0.01 | 1.542 | 1.084 | 131.89 | 19.5 |
| 12.1 | 1.11 | 0.72 | 1.74 | -0.09 | 0.14 | 0.08 | 3.75 | 3.63 | 3.22 | 0.02 | -0.01 | -0.12 | 1.568 | 1.126 | 138.11 | 20.5 |
| 12.2 | 0.65 | 0.76 | 1.84 | -0.06 | 0.06 | 0.14 | 3.83 | 3.63 | 3.28 | 0.01 | 0.08 | 0.11 | 1.553 | 1.153 | 142.54 | 21.2 |
| 12.3 | 0.82 | 0.94 | 1.96 | -0.11 | 0.11 | 0.05 | 3.58 | 3.63 | 3.60 | -0.08 | 0.02 | 0.00 | 1.589 | 1.134 | 141.38 | 20.8 |
| 12.4 | 0.51 | 0.55 | 1.20 | 0.10 | -0.02 | 0.05 | 3.57 | 3.62 | 3.45 | 0.05 | 0.14 | 0.03 | 1.480 | 1.199 | 150.68 | 22.1 |
| 12.5 | 0.84 | 0.78 | 1.58 | -0.07 | 0.03 | 0.10 | 3.40 | 3.51 | 3.33 | 0.10 | 0.07 | 0.07 | 1.524 | 1.120 | 141.85 | 20.2 |
| 12.6 | 0.68 | 0.50 | 1.26 | -0.06 | 0.05 | 0.06 | 3.49 | 3.54 | 3.37 | 0.07 | 0.03 | -0.04 | 1.479 | 1.172 | 149.66 | 21.5 |
| 12.7 | 0.89 | 0.65 | 1.55 | -0.16 | 0.10 | 0.16 | 3.40 | 3.37 | 3.35 | 0.14 | 0.12 | 0.09 | 1.510 | 1.117 | 143.81 | 20.2 |
| 12.8 | 0.81 | 0.52 | 1.42 | -0.24 | 0.12 | 0.11 | 3.68 | 3.46 | 3.49 | -0.08 | 0.17 | 0.13 | 1.513 | 1.171 | 151.90 | 21.5 |
| 12.9 | 0.67 | 0.59 | 1.47 | -0.20 | -0.02 | -0.03 | 3.53 | 3.17 | 3.30 | -0.09 | 0.23 | 0.06 | 1.477 | 1.128 | 147.47 | 20.5 |
| 13.0 | 0.71 | 0.72 | 1.54 | -0.11 | -0.10 | 0.11 | 3.47 | 3.28 | 3.89 | -0.05 | 0.16 | 0.09 | 1.528 | 1.160 | 152.90 | 21.2 |
| 13.1 | 0.54 | 0.65 | 0.83 | -0.22 | -0.09 | 0.05 | 3.45 | 3.19 | 3.62 | -0.26 | 0.04 | 0.10 | 1.442 | 1.185 | 157.37 | 21.8 |
| 13.2 | 0.46 | 0.71 | 0.86 | 0.05 | -0.01 | 0.11 | 3.35 | 3.21 | 3.37 | -0.25 | 0.06 | 0.03 | 1.424 | 1.161 | 155.37 | 21.2 |
| 13.5 | 0.14 | 0.48 | 0.81 | 0.16 | -0.14 | -0.02 | 3.72 | 3.57 | 3.38 | 0.02 | 0.20 | 0.23 | 1.426 | 1.248 | 170.70 | 23.4 |
| 14.0 | 0.04 | 0.09 | 0.41 | 0.09 | -0.09 | -0.15 | 3.14 | 3.18 | 3.22 | -0.01 | 0.05 | 0.04 | 1.297 | 1.227 | 174.07 | 23.6 |
| 14.5 | -0.36 | -0.33 | 0.24 | -0.01 | -0.02 | -0.07 | 3.00 | 2.89 | 3.05 | -0.15 | 0.01 | 0.02 | 1.190 | 1.253 | 184.16 | 25.4 |
| 15.0 | -0.59 | -0.48 | -0.27 | 0.09 | -0.04 | 0.04 | 2.56 | 2.62 | 2.68 | -0.03 | 0.00 | -0.11 | 1.053 | 1.247 | 189.54 | 27.0 |
| 15.5 | -0.63 | -0.69 | -0.32 | 0.01 | -0.06 | 0.00 | 2.26 | 2.29 | 2.42 | 0.06 | -0.06 | 0.01 | 0.959 | 1.210 | 190.14 | 27.8 |
| 16.0 | -0.62 | -0.81 | -0.39 | -0.01 | -0.07 | -0.01 | 1.84 | 1.88 | 2.22 | -0.01 | -0.03 | 0.03 | 0.855 | 1.157 | 187.63 | 28.8 |
| 16.5 | -0.77 | -0.84 | -0.50 | 0.02 | -0.01 | -0.01 | 1.76 | 1.81 | 1.98 | 0.03 | -0.03 | -0.02 | 0.799 | 1.158 | 193.73 | 30.4 |
| 17.0 | -0.70 | -0.69 | -0.43 | 0.03 | 0.01 | -0.04 | 1.36 | 1.27 | 1.61 | -0.05 | -0.01 | 0.03 | 0.683 | 1.036 | 178.43 | 30.4 |
| 17.5 | -0.51 | -0.50 | -0.30 | 0.03 | -0.02 | -0.06 | 1.10 | 1.12 | 1.41 | 0.01 | 0.04 | 0.03 | 0.651 | 0.929 | 164.70 | 27.9 |
| 18.0 | -0.46 | -0.41 | -0.34 | 0.00 | 0.00 | -0.03 | 1.02 | 1.00 | 1.29 | 0.00 | -0.02 | 0.00 | 0.620 | 0.889 | 162.16 | 27.7 |
| 18.5 | -0.33 | -0.28 | -0.35 | 0.05 | 0.01 | -0.04 | 0.92 | 0.94 | 1.23 | 0.02 | 0.04 | 0.02 | 0.614 | 0.837 | 156.92 | 25.9 |
| 19.0 | -0.28 | -0.26 | -0.33 | 0.03 | -0.02 | -0.06 | 0.86 | 0.87 | 1.06 | 0.01 | -0.02 | -0.03 | 0.586 | 0.795 | 153.01 | 25.6 |
| 19.5 | -0.19 | -0.14 | -0.20 | 0.04 | -0.04 | -0.04 | 0.79 | 0.83 | 0.99 | 0.03 | -0.02 | -0.02 | 0.596 | 0.730 | 144.27 | 22.8 |
| 20.0 | -0.12 | -0.08 | -0.14 | 0.02 | -0.03 | -0.06 | 0.77 | 0.78 | 0.94 | 0.01 | -0.05 | -0.05 | 0.601 | 0.689 | 139.68 | 21.0 |
| 20.5 | -0.10 | -0.06 | -0.17 | 0.02 | 0.00 | -0.01 | 0.68 | 0.76 | 0.82 | 0.03 | -0.01 | -0.02 | 0.570 | 0.661 | 137.37 | 21.5 |
| 21.0 | -0.08 | -0.08 | -0.21 | 0.01 | 0.01 | 0.00 | 0.69 | 0.72 | 0.75 | 0.02 | -0.02 | -0.05 | 0.550 | 0.654 | 139.16 | 22.2 |
| 21.5 | -0.05 | -0.04 | -0.16 | 0.02 | 0.00 | 0.02 | 0.63 | 0.69 | 0.66 | 0.02 | -0.02 | -0.02 | 0.539 | 0.612 | 133.37 | 21.5 |
| 22.0 | -0.05 | -0.05 | -0.08 | 0.01 | 0.01 | 0.02 | 0.57 | 0.60 | 0.62 | 0.03 | -0.03 | -0.03 | 0.521 | 0.574 | 128.09 | 21.2 |
| 22.5 | -0.01 | -0.01 | -0.03 | 0.00 | 0.01 | 0.00 | 0.51 | 0.54 | 0.53 | 0.01 | -0.01 | -0.01 | 0.505 | 0.520 | 118.60 | 20.3 |
| 23.0 | 0.01 | -0.01 | 0.00 | -0.02 | 0.00 | 0.01 | 0.43 | 0.45 | 0.47 | 0.02 | -0.01 | -0.02 | 0.475 | 0.475 | 110.83 | 20.9 |
| 23.5 | 0.03 | 0.02 | 0.04 | -0.01 | 0.01 | 0.01 | 0.38 | 0.41 | 0.43 | 0.02 | 0.00 | -0.01 | 0.469 | 0.437 | 103.99 | 20.1 |
| 24.0 | 0.07 | 0.05 | 0.07 | -0.01 | 0.00 | 0.01 | 0.35 | 0.34 | 0.39 | 0.00 | -0.01 | -0.02 | 0.463 | 0.390 | 94.98 | 19.3 |

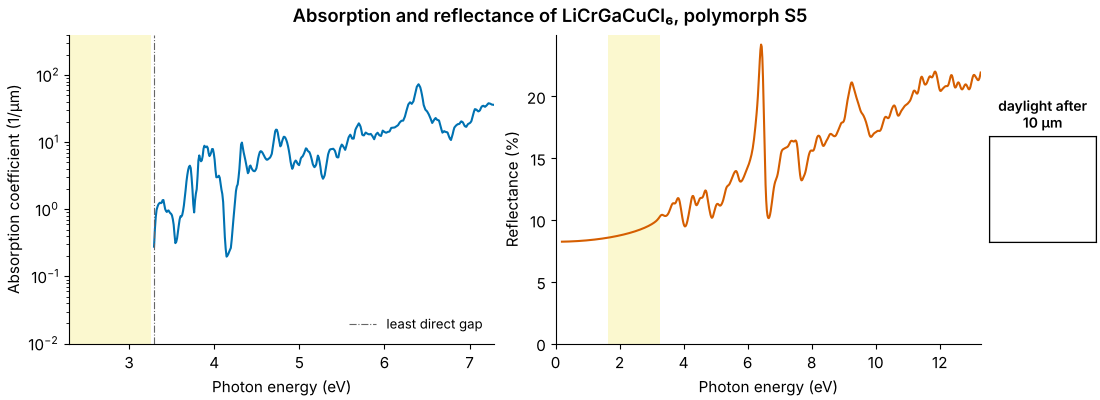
The absorption coefficient of the mean permittivity (left), and the reflectance face on as a mean over polarisations, smoothed by 0.05 eV (middle), moved up by 1.56 eV to HSE06's gap. Yellow marks the visible range. The square is the colour of daylight after 10 µm of the crystal, with no loss to reflection.

Daylight that has passed 10 µm of the crystal has the CIELAB coordinates L* 100, a* 0, b* 0, which is colourless. With no shift it has L* 12, a* 28, b* -20, which is dark violet. Daylight and the eye are the CIE's standards, D65 and the observer of 1931. Excitons, which are left out, absorb below the gap, and so could colour it.

These are the most prominent peaks of the mean ε₂ between bands below 13 eV, after smoothing by 0.1 eV. The shares are those of the transitions within 0.25 eV of each, by the shells on which they start and end.

| Energy (eV) | ε₂ | Largest shares |
| --- | --- | --- |
| 3.90 | 0.55 | Cu d → Cr d 70% and Cu d → Cl p 9% |
| 4.76 | 0.78 | Cu d → Ga s 60% and Cu d → Cl p 13% |
| 6.36 | 2.77 | Cu d → Cr d 18%, Cr d → Ga s 17% and Cl p → Cr d 11% |
| 7.48 | 2.52 | Cl p → Cr d 18%, Cr d → Cr d 12% and Cl p → Ga s 12% |
| 9.28 | 4.11 | Cl p → Cr d 34% and Cl p → Ga s 14% |
| 11.42 | 3.99 | Cl p → Ga s 20%, Cl p → Cl p 12% and Cl p → Cr d 9% |


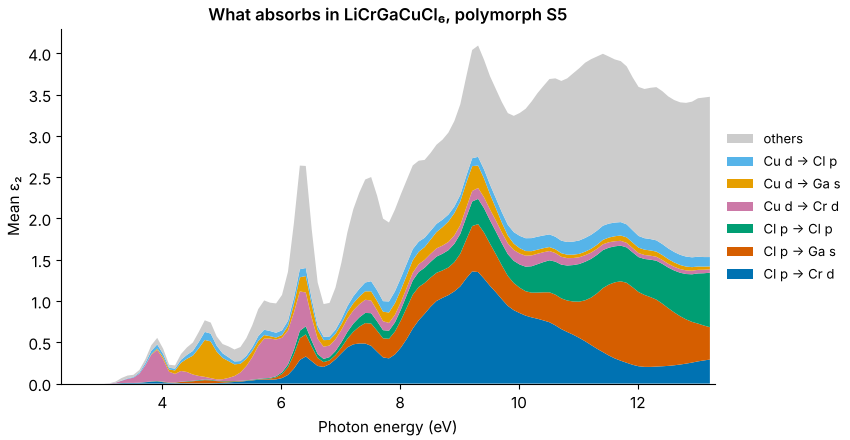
The mean ε₂, moved up by 1.56 eV to HSE06's gap, smoothed by 0.1 eV and split by the shells on which its transitions start and end. The shares are those at the coarser mesh's points, by the states' weights in the atoms' spheres.

#### Energy loss and films

A fast electron loses energy in proportion to −Im(1/ε), which peaks at a plasmon, where ε₁ passes through zero. A peak at which ε₁ stays far from zero comes from transitions between bands, and the main plasmon can lie above the range shown. Local fields, which are left out, move such peaks, and transitions above 30 eV count here only by their static part. The curve is highest near the end of its range, and isn't reliable there, since local fields can damp such a rise strongly and the calculated bands are running out.

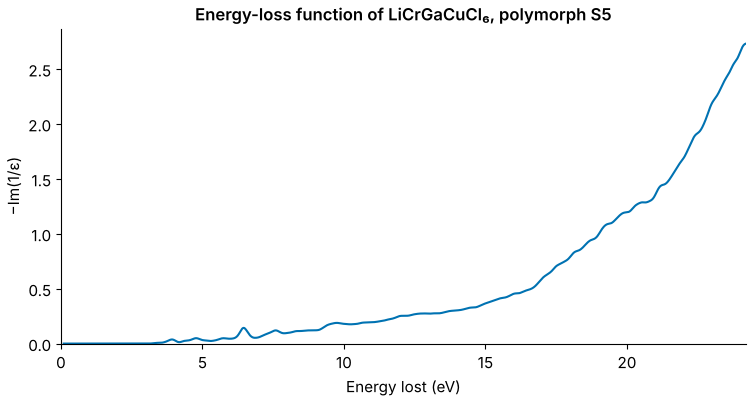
The loss function of the mean permittivity, as fast electrons would see it at small angles, moved up by 1.56 eV to HSE06's gap, smoothed by 0.1 eV.

A free-standing film of thickness d passes the share |(1 − r²) e^(iδ) / (1 − r² e^(2iδ))|² of the light, with r = (√ε − 1)/(√ε + 1) and δ = 2π √ε d/λ. The table gives it in %, for the mean permittivity.

| Wavelength (nm) | 50 nm | 200 nm | 1000 nm |
| --- | --- | --- | --- |
| 193 | 3.8 | 0.0 | 0.0 |
| 248 | 68.0 | 32.1 | 0.9 |
| 355 | 64.3 | 70.9 | 37.2 |
| 405 | 67.8 | 94.3 | 68.9 |
| 486 | 72.1 | 69.6 | 76.2 |
| 589 | 77.3 | 82.3 | 81.4 |
| 656 | 80.2 | 94.7 | 72.5 |
| 1064 | 90.5 | 78.0 | 72.9 |
| 1550 | 95.2 | 71.9 | 77.0 |
| 2500 | 98.0 | 80.4 | 72.4 |

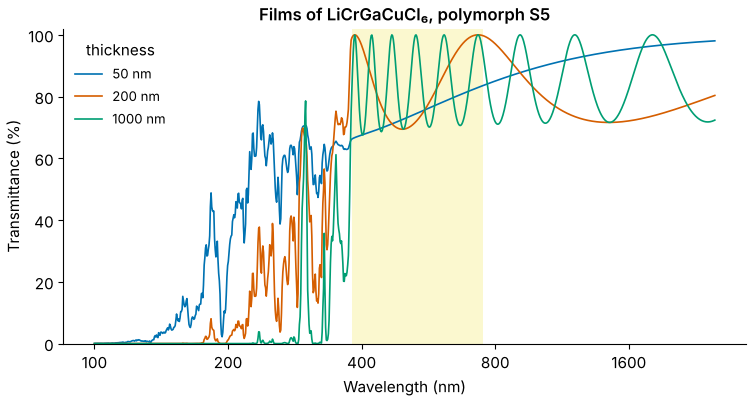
The transmittance of free-standing films of fine grains, with their interference fringes, moved up by 1.56 eV to HSE06's gap. Yellow marks the visible range.

#### Refractive index

Under the gap the principal indices are the roots of the tensor's eigenvalues, and the birefringence is the greatest less the least. The lattice's part, which lowers the index in the infrared, is left out.

| Wavelength (nm) | Least | Middle | Greatest | Mean | Birefringence |
| --- | --- | --- | --- | --- | --- |
| 405 | 1.866 | 1.911 | 1.947 | 1.908 | 0.082 |
| 486 | 1.831 | 1.871 | 1.898 | 1.867 | 0.067 |
| 589 | 1.810 | 1.849 | 1.873 | 1.844 | 0.063 |
| 656 | 1.803 | 1.840 | 1.864 | 1.836 | 0.061 |
| 1064 | 1.784 | 1.821 | 1.843 | 1.816 | 0.059 |
| 1550 | 1.779 | 1.815 | 1.836 | 1.810 | 0.058 |
| 2500 | 1.776 | 1.812 | 1.833 | 1.807 | 0.057 |
| 5000 | 1.774 | 1.811 | 1.832 | 1.806 | 0.057 |

The Abbe number is (n₅₈₉ − 1)/(n₄₈₆ − n₆₅₆) = 0.8440/0.03085 = 27. Infrared phonons and excitons, which are missing, would both lower it.

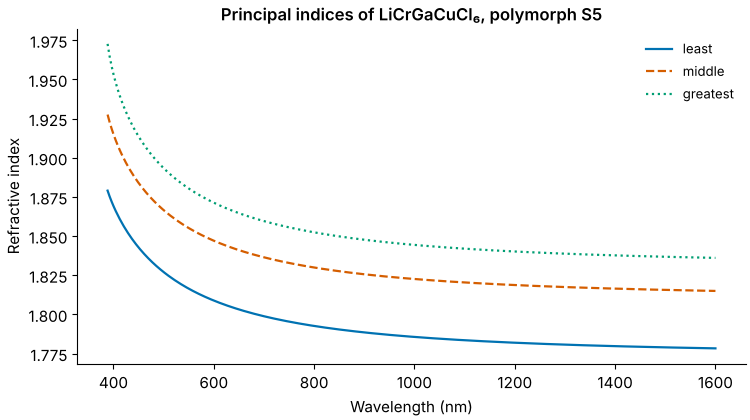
The three principal refractive indices where the crystal doesn't absorb by direct transitions, moved up by 1.56 eV to HSE06's gap. The lattice's part is left out.

Up to 2.47 eV the mean permittivity fits Sellmeier's form n² = 2.3005 + 0.9583 λ²/(λ² − 0.04489), with λ in µm, and misses by 1.3e-04 as a root mean square. From it come the group index, n − λ dn/dλ, and the dispersion of the group velocity, λ³/(2πc²) d²n/dλ². The lattice's part, which turns the dispersion negative in the infrared, is left out.

| Wavelength (nm) | Index | Group index | Dispersion (fs²/mm) |
| --- | --- | --- | --- |
| 589 | 1.844 | 1.933 | 328 |
| 656 | 1.836 | 1.904 | 270 |
| 1064 | 1.816 | 1.839 | 135 |
| 1550 | 1.810 | 1.821 | 87 |
| 2500 | 1.807 | 1.811 | 52 |

#### As a solar absorber

A film of thickness d with a mirror behind it absorbs the share 1 − exp(−2αd) of each energy in the standard spectrum AM1.5G (ASTM G173, 1000 W/m²), which gives its short-circuit current J. Its dark current is taken as the emission of a perfect absorber with its gap of 3.2043 eV, without spin–orbit coupling, at 300 K: J₀ = 2πq (kT)³ (x² + 2x + 2) exp(−x)/(h³c²) = 6.32e-48 mA/cm², with q the electron's charge and x the gap over kT. So a weak edge lowers the current, and isn't allowed to raise the open-circuit voltage, V = kT ln(J/J₀ + 1)/q. The efficiency is the greatest power on the diode's curve, J × V × the fill factor, over the sunlight's. All the sunlight above the gap would give 1.0 mA/cm² and 2.8%, which is Shockley and Queisser's limit. Defects, reflection and transport are left out.

| Thickness (nm) | J (mA/cm²) | Share of the light above the gap (%) | V (V) | Fill factor | Efficiency (%) |
| --- | --- | --- | --- | --- | --- |
| 50 | 0.12 | 12 | 2.756 | 0.947 | 0.3 |
| 100 | 0.22 | 21 | 2.770 | 0.947 | 0.6 |
| 200 | 0.35 | 33 | 2.782 | 0.948 | 0.9 |
| 500 | 0.56 | 54 | 2.795 | 0.948 | 1.5 |
| 1000 | 0.71 | 68 | 2.801 | 0.948 | 1.9 |
| 2000 | 0.80 | 77 | 2.804 | 0.948 | 2.1 |
| 5000 | 0.84 | 80 | 2.805 | 0.948 | 2.2 |

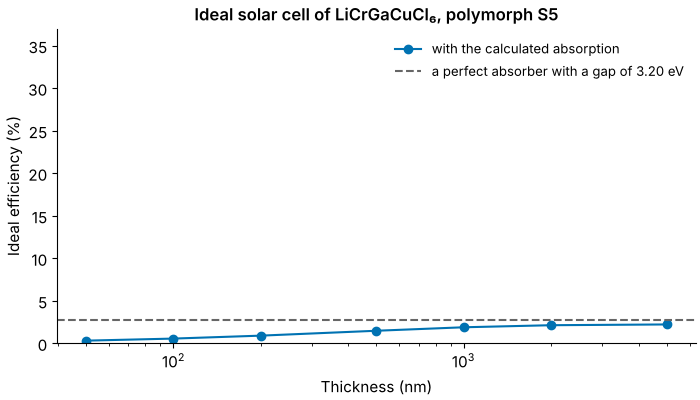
An ideal solar cell's efficiency against the film's thickness, with two passes of the light and a perfect absorber's dark current.

#### Error bars

Each value was found again from the coarser mesh's spectrum, and with the gap raised by its own error bar. Its error bar is the root of the sum of the two changes' squares. That covers the sampling of the Brillouin zone alone. The last column has each value with r²SCAN+rVV10+U's own gap. Neither covers excitons, local fields or the lattice's motion.

|  | Finer mesh | Coarser mesh | Gap raised by its error bar | ± | With no shift |
| --- | --- | --- | --- | --- | --- |
| Mean electronic permittivity after the shift | 3.259 | 3.259 | 3.258 | 0.001 | 3.713 |
| Least principal permittivity | 3.146 | 3.137 | 3.146 | 0.010 | 3.571 |
| Greatest principal permittivity | 3.353 | 3.358 | 3.352 | 0.005 | 3.837 |
| Mean index at 589 nm | 1.8440 | 1.8439 | 1.8438 | 0.0003 | – |
| Birefringence at 589 nm without local fields | 0.0627 | 0.0676 | 0.0627 | 0.0048 | – |
| Abbe number | 27.4 | 27.5 | 27.4 | 0.1 | – |
| Energy at which absorption first reaches 1 per µm (eV) | 3.324 | 3.333 | 3.329 | 0.010 | 2.100 |
| Absorption 0.5 eV above the least direct gap (1/µm) | 1.96 | 2.04 | 1.95 | 0.08 | 1.15 |
| Absorption 1 eV above the least direct gap (1/µm) | 3.71 | 2.90 | 3.74 | 0.81 | 2.23 |
| Ideal solar efficiency of a 500 nm film (%) | 1.49 | 1.44 | 1.48 | 0.05 | 16.36 |
| Ideal solar efficiency of a 2 µm film (%) | 2.14 | 2.08 | 2.12 | 0.06 | 23.64 |
| Solar limit of a perfect absorber with the same gap (%) | 2.79 | 2.79 | 2.78 | 0.01 | 30.11 |
| Reflectance at 589 nm (%) | 8.81 | 8.81 | 8.81 | 0.00 | 12.55 |

The error bar of HSE06's gaps is the 0.0024 eV between its two meshes, and covers the mesh alone.

#### Limits

The least gap is 0.09 eV under the least direct one, and absorption between the two, which needs a phonon, a turned spin or both, is left out.

The shift rests on HSE06. Another hybrid can give another gap, which the error bars don't cover.

Local fields differ between the axes, so they can change the birefringence by far more than its error bar here. A self-consistent response to a field includes them, and this spectrum doesn't.

Transitions within an open shell (d–d or f–f), which are weak but can set a crystal's colour, aren't described by independent electrons. Nor are the multiplets and the pull of a hole left in such a shell, so an edge that starts on one is rough.



Further known sources of error: the limited number of empty bands.

## Carrier masses of LiCrGaCuCl6 (S5)

The bands are VASP's, in r²SCAN, with a Hubbard U where the polymorph has one.

The values are those of state S5, which stands for the polymorph.

### The bands

The cell, in Å, is the one relaxed in r²SCAN+rVV10, with 20 atoms. Tensors below are in its Cartesian frame, directions in square brackets are the nearest short multiples of its vectors, within 8°, and k-points are fractions of its reciprocal vectors.

```
    6.2520     0.0116    -0.0363
   -2.9985     5.5169     0.0089
   -0.2329    -0.5234    13.0169
```

The density was found in r²SCAN+U without spin–orbit coupling, in VASP, with plane waves to 500 eV on a 5×5×2 mesh. rVV10, which serves the forces, is left out. U − J is 1.3 eV on Cr d, as fixed by matching half of HSE06's gap in this compound. The moments were started opposed, as in the lowest of the calculated orders, and the cell ended with 0.0 μB. That state is kept at every temperature.

VASP printed these iterations, with the energy, its change and the residuals:

```
       N       E                     dE             d eps       ncg     rms          rms(c)
DAV:   1     0.228927052608E+04    0.22893E+04   -0.71452E+04 12072   0.160E+03
DAV:   2     0.196957626461E+03   -0.20923E+04   -0.20055E+04 16216   0.696E+02
DAV:   3    -0.196203972110E+03   -0.39316E+03   -0.38120E+03 19888   0.340E+02
DAV:   4    -0.228568540157E+03   -0.32365E+02   -0.31600E+02 17912   0.921E+01
DAV:   5    -0.232238332204E+03   -0.36698E+01   -0.35583E+01 20408   0.385E+01
DAV:   6    -0.232490453401E+03   -0.25212E+00   -0.24753E+00 14928   0.736E+00    0.324E+01
DAV:   7    -0.182459980811E+03    0.50030E+02   -0.93357E+01 18536   0.694E+01    0.182E+01
DAV:   8    -0.183636088978E+03   -0.11761E+01   -0.62538E+00 21040   0.198E+01    0.136E+01
DAV:   9    -0.183823353427E+03   -0.18726E+00   -0.19695E+00 20696   0.128E+01    0.699E+00
DAV:  10    -0.183753952502E+03    0.69401E-01   -0.12418E+00 20360   0.930E+00    0.375E+00
DAV:  11    -0.183889855062E+03   -0.13590E+00   -0.31824E-01 19672   0.427E+00    0.231E+00
DAV:  12    -0.183894630659E+03   -0.47756E-02   -0.47089E-02 20360   0.145E+00    0.216E+00
DAV:  13    -0.183886383125E+03    0.82475E-02   -0.22517E-02 18832   0.964E-01    0.179E+00
DAV:  14    -0.183880747208E+03    0.56359E-02   -0.30201E-02 19344   0.117E+00    0.106E+00
DAV:  15    -0.183878788312E+03    0.19589E-02   -0.90134E-03 19816   0.849E-01    0.522E-01
DAV:  16    -0.183878688739E+03    0.99573E-04   -0.65346E-03 15936   0.333E-01    0.468E-01
DAV:  17    -0.183878410127E+03    0.27861E-03   -0.12254E-03 17872   0.261E-01    0.447E-01
DAV:  18    -0.183877378439E+03    0.10317E-02   -0.77250E-04 15336   0.406E-01    0.193E-01
DAV:  19    -0.183877308623E+03    0.69816E-04   -0.10534E-03 18280   0.201E-01    0.164E-01
DAV:  20    -0.183877256342E+03    0.52281E-04   -0.26070E-04 13440   0.121E-01    0.168E-01
DAV:  21    -0.183877243939E+03    0.12403E-04   -0.15634E-04 11360   0.102E-01    0.116E-01
DAV:  22    -0.183877326873E+03   -0.82934E-04   -0.30433E-04 13424   0.105E-01    0.399E-02
DAV:  23    -0.183877327217E+03   -0.34377E-06   -0.30740E-05  8712   0.731E-02
   1 F= -.18387733E+03 E0= -.18387733E+03  d E =-.260119E-66  mag=    -0.0000
```

Transport needs the bands' slopes within a few kT of each edge, which a uniform mesh smooths over where a valley is narrow. So the levels were found on an 8×8×4 mesh. No band bends sharply enough near an edge to need a finer spacing there. The mesh has 132 distinct k-points. 22 valence and 4 conduction levels come within 1.2 eV of the edges, and BoltzTraP2 fitted each by a Fourier series that reaches 96 Å in real space. The density, the levels and the fit took 2720 s on 16 CPUs (AMD EPYC).

These are the levels in eV that VASP returned at those k-points, beginning with the nearest to either edge. V1 is the highest valence level and C1 the lowest conduction level.

| k | V3 | V2 | V1 | C1 | C2 | C3 |
| --- | --- | --- | --- | --- | --- | --- |
| (0, 0, 0) | 2.5554 | 2.7386 | 2.7675 | 4.5152 | 4.6050 | 5.2782 |
| (0, 0, 0.25) | 2.5555 | 2.7366 | 2.7672 | 4.5102 | 4.6016 | 5.2439 |
| (0, 0, 0.5) | 2.5555 | 2.7345 | 2.7669 | 4.5049 | 4.5978 | 5.2124 |
| (0.375, −0.125, 0.5) | 2.4344 | 2.6285 | 2.6538 | 4.4105 | 4.5348 | 5.5814 |
| (0.5, 0.125, −0.25) | 2.4231 | 2.5908 | 2.6291 | 4.4142 | 4.5383 | 5.6075 |
| (0.375, −0.125, 0.25) | 2.4350 | 2.6275 | 2.6555 | 4.4147 | 4.5352 | 5.5955 |
| (0.5, 0.125, 0.5) | 2.4243 | 2.5910 | 2.6281 | 4.4147 | 4.5346 | 5.5992 |
| (0.5, 0, 0) | 2.4150 | 2.5837 | 2.6176 | 4.4149 | 4.5395 | 5.6415 |
| (0.5, 0, 0.25) | 2.4158 | 2.5841 | 2.6210 | 4.4155 | 4.5367 | 5.6365 |
| (0.5, 0, 0.5) | 2.4166 | 2.5846 | 2.6245 | 4.4160 | 4.5341 | 5.6299 |
| (0.375, −0.25, 0.5) | 2.4565 | 2.6337 | 2.6547 | 4.4176 | 4.5286 | 5.5727 |
| (0.375, −0.125, −0.25) | 2.4347 | 2.6253 | 2.6539 | 4.4185 | 4.5319 | 5.6050 |
| (0.375, −0.25, −0.25) | 2.4563 | 2.6294 | 2.6573 | 4.4186 | 4.5270 | 5.5988 |
| (0.5, 0.125, 0) | 2.4222 | 2.5900 | 2.6269 | 4.4199 | 4.5390 | 5.6192 |
| (0.5, 0.125, 0.25) | 2.4235 | 2.5902 | 2.6259 | 4.4204 | 4.5353 | 5.6110 |
| (0.5, 0.25, 0.5) | 2.4416 | 2.5994 | 2.6278 | 4.4220 | 4.5374 | 5.5631 |
| (0.375, −0.125, 0) | 2.4347 | 2.6242 | 2.6556 | 4.4226 | 4.5323 | 5.6120 |
| (0.375, 0, 0.25) | 2.4122 | 2.6000 | 2.6306 | 4.4239 | 4.5468 | 5.6334 |
| (0.375, −0.25, 0.25) | 2.4559 | 2.6341 | 2.6532 | 4.4259 | 4.5262 | 5.5961 |
| (0.375, 0, 0.5) | 2.4107 | 2.6017 | 2.6324 | 4.4261 | 4.5444 | 5.6255 |
| (0.375, −0.25, 0) | 2.4557 | 2.6299 | 2.6559 | 4.4269 | 4.5246 | 5.6123 |
| (0.125, −0.125, −0.25) | 2.5260 | 2.7174 | 2.7483 | 4.4750 | 4.5708 | 5.3458 |
| (0.5, 0.25, 0.25) | 2.4413 | 2.5981 | 2.6305 | 4.4271 | 4.5359 | 5.5825 |
| (0.375, 0, 0) | 2.4108 | 2.5981 | 2.6267 | 4.4280 | 4.5450 | 5.6415 |
| (0.125, −0.125, 0) | 2.5257 | 2.7210 | 2.7473 | 4.4825 | 4.5701 | 5.3790 |
| (0.125, −0.125, 0.5) | 2.5262 | 2.7169 | 2.7473 | 4.4752 | 4.5645 | 5.3228 |
| (0.5, 0.25, −0.25) | 2.4402 | 2.5990 | 2.6290 | 4.4281 | 4.5407 | 5.5788 |
| (0.125, −0.125, 0.25) | 2.5259 | 2.7206 | 2.7463 | 4.4828 | 4.5640 | 5.3533 |
| (0.375, 0, −0.25) | 2.4092 | 2.5999 | 2.6285 | 4.4303 | 4.5425 | 5.6324 |
| (0.5, 0.25, 0) | 2.4401 | 2.5976 | 2.6317 | 4.4332 | 4.5392 | 5.5934 |
| (0.25, −0.25, −0.25) | 2.4842 | 2.6671 | 2.6943 | 4.4340 | 4.5275 | 5.5297 |
| (0.25, −0.125, 0.5) | 2.4759 | 2.6821 | 2.7027 | 4.4347 | 4.5473 | 5.4638 |
| (0.25, −0.25, 0.5) | 2.4848 | 2.6688 | 2.6935 | 4.4377 | 4.5221 | 5.5165 |
| (0.375, 0.125, −0.25) | 2.4035 | 2.5841 | 2.6160 | 4.4390 | 4.5505 | 5.6095 |
| (0, 0.125, 0.5) | 2.5302 | 2.7032 | 2.7361 | 4.5036 | 4.5826 | 5.3241 |
| (0.375, 0.125, 0) | 2.4058 | 2.5821 | 2.6113 | 4.4393 | 4.5538 | 5.6196 |
| (0.25, −0.25, 0) | 2.4841 | 2.6715 | 2.6912 | 4.4396 | 4.5245 | 5.5576 |
| (0.25, −0.125, −0.25) | 2.4759 | 2.6782 | 2.7040 | 4.4397 | 4.5479 | 5.4936 |
| (0.375, −0.375, −0.25) | 2.4728 | 2.6096 | 2.6319 | 4.4398 | 4.5299 | 5.6217 |
| (0, 0.125, 0.25) | 2.5303 | 2.7063 | 2.7354 | 4.5002 | 4.5842 | 5.3463 |
| (0.375, 0.125, 0.5) | 2.4049 | 2.5843 | 2.6174 | 4.4407 | 4.5506 | 5.6040 |
| (0.375, 0.125, 0.25) | 2.4071 | 2.5823 | 2.6127 | 4.4409 | 4.5539 | 5.6145 |
| (0.375, −0.375, 0) | 2.4725 | 2.6123 | 2.6277 | 4.4409 | 4.5266 | 5.6463 |
| (0, 0.125, −0.25) | 2.5301 | 2.7021 | 2.7338 | 4.5083 | 4.5882 | 5.3500 |
| (0, 0.125, 0) | 2.5302 | 2.7052 | 2.7332 | 4.5049 | 4.5897 | 5.3728 |
| (0.125, 0, 0.25) | 2.5108 | 2.7094 | 2.7330 | 4.4916 | 4.5873 | 5.3485 |
| (0.25, −0.125, 0.25) | 2.4755 | 2.6838 | 2.7034 | 4.4426 | 4.5429 | 5.4890 |
| (0.5, 0.375, 0.25) | 2.4677 | 2.5922 | 2.6174 | 4.4427 | 4.5394 | 5.6069 |
| (0.125, 0, 0.5) | 2.5108 | 2.7074 | 2.7322 | 4.4888 | 4.5906 | 5.3214 |
| (0.25, −0.25, 0.25) | 2.4847 | 2.6731 | 2.6905 | 4.4433 | 4.5192 | 5.5386 |
| (0.125, 0, 0) | 2.5111 | 2.7067 | 2.7320 | 4.4985 | 4.5906 | 5.3780 |
| (0.125, 0, −0.25) | 2.5111 | 2.7048 | 2.7311 | 4.4959 | 4.5940 | 5.3517 |
| (0.375, −0.375, 0.5) | 2.4723 | 2.6128 | 2.6328 | 4.4443 | 4.5277 | 5.6056 |
| (0.25, −0.375, 0) | 2.4659 | 2.6398 | 2.6493 | 4.4453 | 4.5170 | 5.6014 |
| (0.375, −0.375, 0.25) | 2.4720 | 2.6154 | 2.6286 | 4.4454 | 4.5245 | 5.6260 |
| (0.5, 0.375, 0.5) | 2.4677 | 2.5938 | 2.6154 | 4.4455 | 4.5419 | 5.5842 |
| (0.375, 0.25, 0.5) | 2.4205 | 2.5859 | 2.6133 | 4.4466 | 4.5484 | 5.5424 |
| (0.5, 0.375, 0) | 2.4670 | 2.5915 | 2.6140 | 4.4476 | 4.5404 | 5.6247 |
| (0.25, −0.125, 0) | 2.4755 | 2.6800 | 2.7047 | 4.4477 | 4.5437 | 5.5102 |
| (0.375, 0.25, −0.25) | 2.4182 | 2.5871 | 2.6162 | 4.4479 | 4.5506 | 5.5560 |
| (0.25, −0.375, −0.25) | 2.4662 | 2.6358 | 2.6519 | 4.4483 | 4.5151 | 5.5908 |
| (0.25, −0.375, 0.25) | 2.4661 | 2.6371 | 2.6523 | 4.4484 | 4.5098 | 5.5995 |
| (0.5, 0.375, −0.25) | 2.4671 | 2.5930 | 2.6120 | 4.4505 | 4.5429 | 5.6046 |
| (0.25, −0.375, 0.5) | 2.4664 | 2.6331 | 2.6549 | 4.4514 | 4.5079 | 5.5734 |
| (0.375, 0.25, 0.25) | 2.4228 | 2.5843 | 2.6130 | 4.4514 | 4.5519 | 5.5532 |
| (0.375, 0.25, 0) | 2.4205 | 2.5856 | 2.6158 | 4.4527 | 4.5541 | 5.5669 |
| (0, 0.5, 0.5) | 2.4501 | 2.6131 | 2.6141 | 4.4532 | 4.5083 | 5.6367 |
| (0.5, 0.5, 0) | 2.4809 | 2.5844 | 2.6015 | 4.4541 | 4.5412 | 5.6545 |
| (0.25, 0, 0.25) | 2.4313 | 2.6482 | 2.6691 | 4.4545 | 4.5659 | 5.5399 |
| (0.25, 0, 0.5) | 2.4315 | 2.6495 | 2.6692 | 4.4546 | 4.5686 | 5.5242 |
| (0.125, 0.5, 0.25) | 2.4366 | 2.6084 | 2.6180 | 4.4548 | 4.5121 | 5.6172 |
| (0.375, 0.375, 0.5) | 2.4499 | 2.5916 | 2.6109 | 4.4549 | 4.5403 | 5.5407 |
| (0.125, −0.375, 0) | 2.4426 | 2.6360 | 2.6481 | 4.4552 | 4.5146 | 5.6059 |
| (0.375, 0.375, 0.25) | 2.4510 | 2.5918 | 2.6141 | 4.4552 | 4.5423 | 5.5511 |
| (0.125, 0.5, 0.5) | 2.4363 | 2.6157 | 2.6165 | 4.4553 | 4.5075 | 5.6091 |
| (0.125, −0.375, 0.25) | 2.4423 | 2.6312 | 2.6517 | 4.4554 | 4.5127 | 5.6051 |
| (0, 0.5, 0.25) | 2.4503 | 2.6075 | 2.6138 | 4.4555 | 4.5059 | 5.6439 |
| (0.375, 0.5, 0.25) | 2.4722 | 2.5986 | 2.6145 | 4.4555 | 4.5311 | 5.6072 |
| (0.25, 0.5, 0.25) | 2.4408 | 2.6104 | 2.6227 | 4.4556 | 4.5191 | 5.5835 |
| (0.375, 0.5, 0) | 2.4715 | 2.5988 | 2.6106 | 4.4561 | 4.5360 | 5.6193 |
| (0.5, 0.5, 0.25) | 2.4811 | 2.5856 | 2.6047 | 4.4570 | 4.5426 | 5.6300 |
| (0, 0.5, 0) | 2.4505 | 2.6007 | 2.6144 | 4.4578 | 4.5036 | 5.6480 |
| (0.125, 0.5, 0) | 2.4372 | 2.6090 | 2.6177 | 4.4587 | 4.5093 | 5.6251 |
| (0.25, 0.5, 0.5) | 2.4399 | 2.6111 | 2.6212 | 4.4589 | 4.5133 | 5.5678 |
| (0.25, 0.5, 0) | 2.4402 | 2.6151 | 2.6206 | 4.4590 | 4.5232 | 5.5906 |
| (0.125, 0.5, −0.25) | 2.4370 | 2.6162 | 2.6163 | 4.4591 | 4.5047 | 5.6151 |
| (0.125, −0.375, −0.25) | 2.4423 | 2.6394 | 2.6485 | 4.4594 | 4.5073 | 5.5981 |
| (0.125, −0.375, 0.5) | 2.4420 | 2.6346 | 2.6521 | 4.4596 | 4.5055 | 5.5868 |
| (0.5, 0.5, 0.5) | 2.4813 | 2.5867 | 2.6078 | 4.4599 | 4.5441 | 5.6070 |
| (0.375, 0.5, 0.5) | 2.4729 | 2.5957 | 2.6150 | 4.4601 | 4.5321 | 5.5843 |
| (0.375, 0.375, −0.25) | 2.4478 | 2.5936 | 2.6108 | 4.4605 | 4.5449 | 5.5550 |
| (0.375, 0.5, −0.25) | 2.4721 | 2.5959 | 2.6111 | 4.4607 | 4.5370 | 5.6011 |
| (0.375, 0.375, 0) | 2.4489 | 2.5938 | 2.6140 | 4.4609 | 4.5469 | 5.5656 |
| (0.25, 0, 0) | 2.4327 | 2.6441 | 2.6663 | 4.4615 | 4.5639 | 5.5575 |
| (0.25, 0, −0.25) | 2.4330 | 2.6454 | 2.6663 | 4.4618 | 4.5665 | 5.5412 |
| (0.25, 0.5, −0.25) | 2.4393 | 2.6157 | 2.6191 | 4.4623 | 4.5174 | 5.5793 |
| (0, 0.375, −0.25) | 2.4491 | 2.6107 | 2.6301 | 4.4624 | 4.5220 | 5.6357 |
| (0.125, −0.25, −0.25) | 2.4912 | 2.6799 | 2.7060 | 4.4634 | 4.5346 | 5.4837 |
| (0.125, −0.25, 0) | 2.4912 | 2.6816 | 2.7031 | 4.4641 | 4.5392 | 5.5001 |
| (0, 0.375, 0) | 2.4484 | 2.6084 | 2.6267 | 4.4644 | 4.5180 | 5.6453 |
| (0.25, 0.375, 0.5) | 2.4254 | 2.5987 | 2.6074 | 4.4645 | 4.5357 | 5.5481 |
| (0, 0.375, 0.5) | 2.4486 | 2.6189 | 2.6288 | 4.4650 | 4.5195 | 5.6298 |
| (0.25, 0.375, 0.25) | 2.4250 | 2.5942 | 2.6084 | 4.4669 | 4.5407 | 5.5556 |
| (0, 0.375, 0.25) | 2.4479 | 2.6167 | 2.6254 | 4.4670 | 4.5156 | 5.6382 |
| (0.125, 0.375, 0.5) | 2.4468 | 2.6053 | 2.6109 | 4.4675 | 4.5314 | 5.6061 |
| (0.125, −0.25, 0.5) | 2.4912 | 2.6758 | 2.7078 | 4.4686 | 4.5284 | 5.4662 |
| (0.125, 0.375, −0.25) | 2.4466 | 2.6010 | 2.6133 | 4.4677 | 4.5279 | 5.6138 |
| (0.25, 0.375, −0.25) | 2.4247 | 2.6005 | 2.6098 | 4.4677 | 4.5350 | 5.5596 |
| (0.125, −0.25, 0.25) | 2.4913 | 2.6776 | 2.7048 | 4.4692 | 4.5330 | 5.4940 |
| (0.25, 0.375, 0) | 2.4254 | 2.5960 | 2.6108 | 4.4701 | 4.5400 | 5.5685 |
| (0.125, 0.375, 0.25) | 2.4458 | 2.5983 | 2.6089 | 4.4703 | 4.5308 | 5.6170 |
| (0.125, 0.375, 0) | 2.4457 | 2.5938 | 2.6113 | 4.4705 | 4.5274 | 5.6224 |
| (0.25, 0.125, 0.25) | 2.4174 | 2.6019 | 2.6226 | 4.4707 | 4.5735 | 5.6060 |
| (0.25, 0.125, 0) | 2.4172 | 2.5983 | 2.6194 | 4.4711 | 4.5708 | 5.6109 |
| (0.25, 0.25, −0.25) | 2.4190 | 2.5884 | 2.6108 | 4.4721 | 4.5583 | 5.5843 |
| (0.25, 0.25, 0) | 2.4194 | 2.5834 | 2.6063 | 4.4737 | 4.5600 | 5.5982 |
| (0.25, 0.125, 0.5) | 2.4164 | 2.6055 | 2.6282 | 4.4739 | 4.5744 | 5.5934 |
| (0.25, 0.25, 0.5) | 2.4209 | 2.5900 | 2.6093 | 4.4739 | 4.5611 | 5.5746 |
| (0.25, 0.125, −0.25) | 2.4162 | 2.6020 | 2.6250 | 4.4743 | 4.5716 | 5.5963 |
| (0.25, 0.25, 0.25) | 2.4215 | 2.5851 | 2.6046 | 4.4755 | 4.5628 | 5.5880 |
| (0, 0.25, 0) | 2.4766 | 2.6439 | 2.6694 | 4.4831 | 4.5534 | 5.5490 |
| (0, 0.25, 0.25) | 2.4767 | 2.6494 | 2.6709 | 4.4852 | 4.5476 | 5.5429 |
| (0.125, 0.25, 0) | 2.4533 | 2.5998 | 2.6239 | 4.4861 | 4.5596 | 5.6112 |
| (0, 0.25, −0.25) | 2.4763 | 2.6422 | 2.6736 | 4.4866 | 4.5550 | 5.5406 |
| (0.125, 0.25, −0.25) | 2.4538 | 2.6043 | 2.6299 | 4.4873 | 4.5632 | 5.5957 |
| (0.125, 0.25, 0.25) | 2.4544 | 2.6061 | 2.6240 | 4.4887 | 4.5605 | 5.6084 |
| (0, 0.25, 0.5) | 2.4765 | 2.6477 | 2.6752 | 4.4889 | 4.5493 | 5.5244 |
| (0.125, 0.25, 0.5) | 2.4548 | 2.6105 | 2.6300 | 4.4900 | 4.5641 | 5.5914 |
| (0.125, 0.125, 0.25) | 2.4845 | 2.6514 | 2.6729 | 4.4964 | 4.5852 | 5.4915 |
| (0.125, 0.125, 0) | 2.4840 | 2.6463 | 2.6699 | 4.4989 | 4.5867 | 5.5059 |
| (0.125, 0.125, 0.5) | 2.4841 | 2.6525 | 2.6763 | 4.5004 | 4.5891 | 5.4752 |
| (0.125, 0.125, −0.25) | 2.4836 | 2.6475 | 2.6733 | 4.5029 | 4.5906 | 5.4847 |

BoltzTraP2 returned 2.7675 eV for the valence band's top and 4.4079 eV for the conduction band's bottom. Their difference is a gap of 1.640 eV, against 1.048 eV in the run that relaxed the cell, which had rVV10 and other settings, and no Hubbard term. The gap is left as it is, with no hybrid's correction.

A series can swing between its points, so 40 further k-points beside the edges were calculated and kept out of the fit:

| k | V1 calculated | V1 fitted | C1 calculated | C1 fitted |
| --- | --- | --- | --- | --- |
| (0.004, −0.009, −0.011) | 2.7674 | 2.7674 | 4.5151 | 4.5151 |
| (−0.02, −0.007, 0.028) | 2.7659 | 2.7659 | 4.5148 | 4.5148 |
| (−0.012, 0.024, −0.071) | 2.7667 | 2.7666 | 4.5144 | 4.5143 |
| (−0.051, 0.044, 0.057) | 2.7645 | 2.7644 | 4.5086 | 4.5085 |
| (0.004, −0.009, 0.239) | 2.7670 | 2.7670 | 4.5109 | 4.5109 |
| (−0.02, −0.007, 0.278) | 2.7654 | 2.7654 | 4.5097 | 4.5096 |
| (−0.012, 0.024, 0.179) | 2.7669 | 2.7668 | 4.5107 | 4.5107 |
| (−0.051, 0.044, 0.307) | 2.7643 | 2.7642 | 4.5014 | 4.5015 |
| (0.004, −0.009, 0.489) | 2.7668 | 2.7668 | 4.5049 | 4.5049 |
| (−0.02, −0.007, −0.472) | 2.7654 | 2.7654 | 4.5046 | 4.5046 |
| (−0.012, 0.024, 0.429) | 2.7664 | 2.7664 | 4.5044 | 4.5045 |
| (−0.051, 0.044, −0.443) | 2.7637 | 2.7637 | 4.5003 | 4.5003 |
| (0.129, −0.134, −0.011) | 2.7453 | 2.7453 | 4.4799 | 4.4799 |
| (0.105, −0.131, 0.028) | 2.7480 | 2.7480 | 4.4871 | 4.4871 |
| (0.113, −0.101, −0.071) | 2.7527 | 2.7526 | 4.4877 | 4.4876 |
| (0.074, −0.081, 0.057) | 2.7595 | 2.7594 | 4.5021 | 4.5019 |
| (0.129, −0.134, −0.261) | 2.7464 | 2.7464 | 4.4725 | 4.4725 |
| (0.105, −0.131, −0.222) | 2.7495 | 2.7495 | 4.4800 | 4.4800 |
| (0.113, −0.101, −0.321) | 2.7528 | 2.7527 | 4.4803 | 4.4804 |
| (0.074, −0.081, −0.193) | 2.7602 | 2.7601 | 4.4958 | 4.4959 |
| (0.379, −0.134, 0.239) | 2.6555 | 2.6555 | 4.4148 | 4.4148 |
| (0.355, −0.131, 0.278) | 2.6622 | 2.6622 | 4.4163 | 4.4164 |
| (0.363, −0.101, 0.179) | 2.6557 | 2.6557 | 4.4193 | 4.4193 |
| (0.324, −0.081, 0.307) | 2.6645 | 2.6645 | 4.4233 | 4.4234 |
| (0.379, −0.134, 0.489) | 2.6538 | 2.6538 | 4.4097 | 4.4097 |
| (0.355, −0.131, −0.472) | 2.6608 | 2.6608 | 4.4124 | 4.4124 |
| (0.363, −0.101, 0.429) | 2.6546 | 2.6546 | 4.4131 | 4.4131 |
| (0.324, −0.081, −0.443) | 2.6629 | 2.6629 | 4.4233 | 4.4233 |
| (−0.496, −0.009, −0.011) | 2.6176 | 2.6176 | 4.4150 | 4.4150 |
| (0.48, −0.007, 0.028) | 2.6181 | 2.6182 | 4.4151 | 4.4150 |
| (0.488, 0.024, −0.071) | 2.6181 | 2.6181 | 4.4152 | 4.4152 |
| (0.449, 0.044, 0.057) | 2.6164 | 2.6165 | 4.4193 | 4.4193 |
| (−0.496, 0.116, 0.489) | 2.6281 | 2.6281 | 4.4144 | 4.4145 |
| (0.48, 0.119, −0.472) | 2.6257 | 2.6257 | 4.4171 | 4.4172 |
| (0.488, 0.149, 0.429) | 2.6265 | 2.6266 | 4.4183 | 4.4183 |
| (0.449, 0.169, −0.443) | 2.6230 | 2.6229 | 4.4242 | 4.4243 |
| (−0.496, 0.116, −0.261) | 2.6290 | 2.6290 | 4.4134 | 4.4134 |
| (0.48, 0.119, −0.222) | 2.6257 | 2.6257 | 4.4168 | 4.4168 |
| (0.488, 0.149, −0.321) | 2.6286 | 2.6286 | 4.4159 | 4.4160 |
| (0.449, 0.169, −0.193) | 2.6239 | 2.6239 | 4.4260 | 4.4261 |

Over all the bands, weighted by how near each level is to its edge, the root mean square miss is 0.3 meV. The series overshoots the calculated edges by 3 meV at most.

### Valleys and band edges

A valley is a minimum of a band's distance from the gap. Minima with a barrier of under 15 meV between them count as one valley, which is placed at a point of symmetry if it holds one, and its depth is that of its lowest point. These lie within 0.3 eV of their edge. Copies are those that symmetry makes, less any that are joined in that way, and more copies or bands hold more carriers at the same energy. Each band here holds one electron to a cell, since the two spins are counted apart.

| Carriers | k | Depth (eV) | Copies | Bands |
| --- | --- | --- | --- | --- |
| holes | (0, 0, 0) | 0.000 | 1 | 1 |
| holes | (0, 0, 0) | 0.029 | 1 | 1 |
| holes | (0, 0, 0.5) | 0.212 | 1 | 1 |
| holes | (0, 0, 0) | 0.213 | 1 | 1 |
| holes | (0, 0, 0.5) | 0.251 | 1 | 2 |
| electrons | (0.5, 0, 0) | 0.000 | 1 | 1 |
| electrons | (0, 0.5, 0) | 0.094 | 1 | 1 |

The highest valence band is 0.17 eV wide among the calculated points, and the lowest conduction band 0.10 eV.

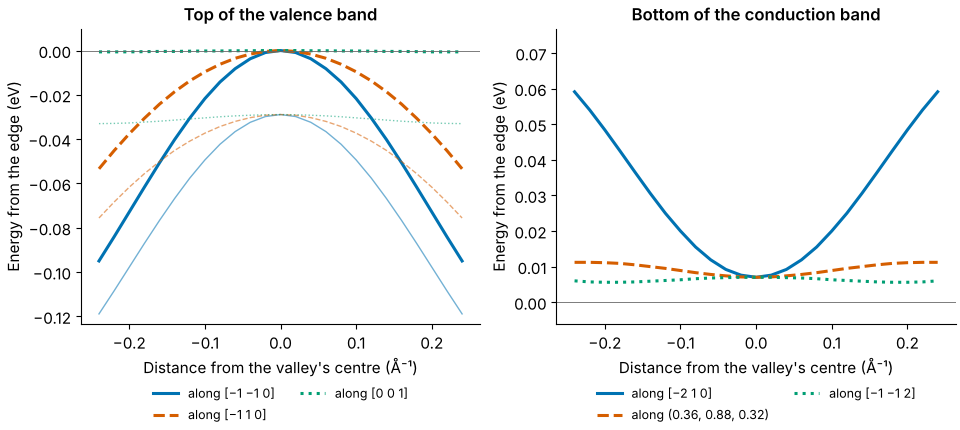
The interpolated bands of LiCrGaCuCl6 (S5) near each edge, in r²SCAN+U, along the three principal axes of that side's conductivity. Thick lines are the band at the edge, and thin ones any of the next three that come into view. The two panels have their own scales.

The band at the holes' edge, in eV from that edge, through k = (0, 0, 0):

| Distance (Å⁻¹) | Along [−1 −1 0] | Along [−1 1 0] | Along [0 0 1] |
| --- | --- | --- | --- |
| −0.24 | −0.0950 | −0.0534 | −0.0006 |
| −0.22 | −0.0841 | −0.0452 | −0.0006 |
| −0.20 | −0.0729 | −0.0376 | −0.0006 |
| −0.18 | −0.0617 | −0.0306 | −0.0005 |
| −0.16 | −0.0507 | −0.0242 | −0.0004 |
| −0.14 | −0.0402 | −0.0186 | −0.0004 |
| −0.12 | −0.0305 | −0.0137 | −0.0003 |
| −0.10 | −0.0217 | −0.0096 | −0.0002 |
| −0.08 | −0.0142 | −0.0062 | −0.0002 |
| −0.06 | −0.0082 | −0.0035 | −0.0001 |
| −0.04 | −0.0037 | −0.0016 | −0.0001 |
| −0.02 | −0.0009 | −0.0004 | 0.0000 |
| 0.00 | 0.0000 | 0.0000 | 0.0000 |
| 0.02 | −0.0009 | −0.0004 | 0.0000 |
| 0.04 | −0.0037 | −0.0016 | −0.0001 |
| 0.06 | −0.0082 | −0.0035 | −0.0001 |
| 0.08 | −0.0142 | −0.0062 | −0.0002 |
| 0.10 | −0.0217 | −0.0096 | −0.0002 |
| 0.12 | −0.0305 | −0.0137 | −0.0003 |
| 0.14 | −0.0402 | −0.0186 | −0.0004 |
| 0.16 | −0.0507 | −0.0242 | −0.0004 |
| 0.18 | −0.0617 | −0.0306 | −0.0005 |
| 0.20 | −0.0729 | −0.0376 | −0.0006 |
| 0.22 | −0.0841 | −0.0452 | −0.0006 |
| 0.24 | −0.0950 | −0.0534 | −0.0006 |

Its rise is its mean move away from the gap at ±0.04 Å⁻¹, and a parabola has m/mₑ = 3.81 eV Å² × k² over that rise. These masses are the fitted series' at this one point, and the next section's average over all the warm carriers.

| Along | Rise (meV) | Mass (mₑ) |
| --- | --- | --- |
| [−1 −1 0] | 3.70 | 1.6 |
| [−1 1 0] | 1.60 | 3.8 |
| [0 0 1] | 0.10 | flat |

The band at the electrons' edge, in eV from that edge, through k = (0.5, 0, 0):

| Distance (Å⁻¹) | Along [−2 1 0] | Along (0.36, 0.88, 0.32) | Along [−1 −1 2] |
| --- | --- | --- | --- |
| −0.24 | 0.0591 | 0.0112 | 0.0060 |
| −0.22 | 0.0540 | 0.0112 | 0.0057 |
| −0.20 | 0.0484 | 0.0111 | 0.0056 |
| −0.18 | 0.0425 | 0.0109 | 0.0056 |
| −0.16 | 0.0365 | 0.0105 | 0.0057 |
| −0.14 | 0.0306 | 0.0100 | 0.0059 |
| −0.12 | 0.0250 | 0.0095 | 0.0061 |
| −0.10 | 0.0200 | 0.0089 | 0.0063 |
| −0.08 | 0.0155 | 0.0083 | 0.0066 |
| −0.06 | 0.0119 | 0.0078 | 0.0068 |
| −0.04 | 0.0092 | 0.0074 | 0.0069 |
| −0.02 | 0.0076 | 0.0071 | 0.0070 |
| 0.00 | 0.0070 | 0.0070 | 0.0070 |
| 0.02 | 0.0076 | 0.0071 | 0.0070 |
| 0.04 | 0.0092 | 0.0074 | 0.0069 |
| 0.06 | 0.0119 | 0.0078 | 0.0068 |
| 0.08 | 0.0155 | 0.0083 | 0.0066 |
| 0.10 | 0.0200 | 0.0089 | 0.0063 |
| 0.12 | 0.0250 | 0.0095 | 0.0061 |
| 0.14 | 0.0306 | 0.0100 | 0.0059 |
| 0.16 | 0.0365 | 0.0105 | 0.0057 |
| 0.18 | 0.0425 | 0.0109 | 0.0056 |
| 0.20 | 0.0484 | 0.0111 | 0.0056 |
| 0.22 | 0.0540 | 0.0112 | 0.0057 |
| 0.24 | 0.0591 | 0.0112 | 0.0060 |

Its rises and masses are found in the same way.

| Along | Rise (meV) | Mass (mₑ) |
| --- | --- | --- |
| [−2 1 0] | 2.20 | 2.8 |
| (0.36, 0.88, 0.32) | 0.40 | 15 |
| [−1 −1 2] | −0.10 | flat |

### Effective masses

The mass that counts for conduction averages over every valley and band that the carriers occupy. With one time τ between collisions, σ = ne²τ/m, so the calculated σ/τ and n give the tensor 1/m without any knowledge of τ.

For holes at 300 K, BoltzTraP2 returned these densities and conductivities, with σ/τ in 10¹⁶ S/(m s):

| Fermi level into the band (eV) | Holes per cm³ | xx | xy | xz | yy | yz | zz |
| --- | --- | --- | --- | --- | --- | --- | --- |
| −0.250 | 1.12×10¹⁶ | 0.0072 | 0.0024 | −0.0001 | 0.0097 | −0.0001 | 0.0000 |
| −0.230 | 2.43×10¹⁶ | 0.0155 | 0.0053 | −0.0001 | 0.0209 | −0.0001 | 0.0001 |
| −0.210 | 5.27×10¹⁶ | 0.0337 | 0.0115 | −0.0003 | 0.0454 | −0.0003 | 0.0002 |
| −0.190 | 1.14×10¹⁷ | 0.0730 | 0.0249 | −0.0006 | 0.0983 | −0.0006 | 0.0004 |
| −0.170 | 2.47×10¹⁷ | 0.1582 | 0.0539 | −0.0014 | 0.2130 | −0.0013 | 0.0009 |
| −0.150 | 5.36×10¹⁷ | 0.3427 | 0.1168 | −0.0029 | 0.4613 | −0.0027 | 0.0021 |
| −0.130 | 1.16×10¹⁸ | 0.7416 | 0.2526 | −0.0064 | 0.9983 | −0.0059 | 0.0045 |
| −0.110 | 2.51×10¹⁸ | 1.6018 | 0.5453 | −0.0138 | 2.1562 | −0.0127 | 0.0096 |
| −0.090 | 5.41×10¹⁸ | 3.4458 | 1.1718 | −0.0297 | 4.6383 | −0.0273 | 0.0208 |
| −0.070 | 1.16×10¹⁹ | 7.3495 | 2.4934 | −0.0635 | 9.8922 | −0.0583 | 0.0447 |
| −0.050 | 2.45×10¹⁹ | 15.4052 | 5.2008 | −0.1335 | 20.7316 | −0.1225 | 0.0950 |
| −0.030 | 5.04×10¹⁹ | 31.2352 | 10.4419 | −0.2726 | 42.0183 | −0.2500 | 0.1981 |
| −0.010 | 9.94×10¹⁹ | 59.8299 | 19.6364 | −0.5283 | 80.4071 | −0.4842 | 0.3987 |

Between those rows, the 1.0×10¹⁷ holes per cm³ of a net doping of 10¹⁷ have this σ/τ, in the same unit:

```
    0.063958     0.021794    -0.000551
    0.021794     0.086097    -0.000506
   -0.000551    -0.000506     0.000384
```

Dividing by ne²/mₑ = 0.2818, also in that unit, gives 1/m in 1/mₑ:

```
    0.22697     0.07734    -0.00195
    0.07734     0.30553    -0.00180
   -0.00195    -0.00180     0.00136
```

Its principal masses are 2.8 along [1 1 0], 5.6 along [1 −1 0] and over 30 along [0 0 1]. The conductivity mass of grains side by side is their harmonic mean, 5.62 mₑ. The Fermi level lies 0.193 eV from the edge, inside the gap, where one parabolic band of free electrons would hold 1.41×10¹⁶ per cm³. The density-of-states mass is therefore (1.00×10¹⁷/1.41×10¹⁶)^(2/3) = 3.69 mₑ.

With four different tenths of the k-points left out of the fit, though never the two at the edges, the conductivity mass is 5.620, 5.620, 5.632 and 5.629. Its largest change, 0.013 mₑ, is taken as the error from the sampling.

For electrons at 300 K, BoltzTraP2 returned these densities and conductivities, with σ/τ in 10¹⁶ S/(m s):

| Fermi level into the band (eV) | Electrons per cm³ | xx | xy | xz | yy | yz | zz |
| --- | --- | --- | --- | --- | --- | --- | --- |
| −0.270 | 1.43×10¹⁶ | 0.0057 | −0.0020 | 0.0000 | 0.0016 | 0.0002 | 0.0003 |
| −0.250 | 3.11×10¹⁶ | 0.0124 | −0.0043 | 0.0000 | 0.0034 | 0.0004 | 0.0007 |
| −0.230 | 6.74×10¹⁶ | 0.0269 | −0.0094 | −0.0001 | 0.0073 | 0.0009 | 0.0015 |
| −0.210 | 1.46×10¹⁷ | 0.0582 | −0.0203 | −0.0002 | 0.0159 | 0.0020 | 0.0032 |
| −0.190 | 3.17×10¹⁷ | 0.1262 | −0.0439 | −0.0004 | 0.0344 | 0.0043 | 0.0070 |
| −0.170 | 6.86×10¹⁷ | 0.2733 | −0.0952 | −0.0009 | 0.0744 | 0.0092 | 0.0152 |
| −0.150 | 1.49×10¹⁸ | 0.5919 | −0.2062 | −0.0019 | 0.1612 | 0.0200 | 0.0328 |
| −0.130 | 3.22×10¹⁸ | 1.2803 | −0.4459 | −0.0042 | 0.3487 | 0.0431 | 0.0709 |
| −0.110 | 6.95×10¹⁸ | 2.7621 | −0.9621 | −0.0091 | 0.7521 | 0.0929 | 0.1527 |
| −0.090 | 1.50×10¹⁹ | 5.9269 | −2.0646 | −0.0195 | 1.6133 | 0.1988 | 0.3263 |
| −0.070 | 3.20×10¹⁹ | 12.5729 | −4.3805 | −0.0417 | 3.4199 | 0.4189 | 0.6858 |
| −0.050 | 6.75×10¹⁹ | 26.0506 | −9.0798 | −0.0875 | 7.0767 | 0.8566 | 1.3943 |

Between those rows, the 1.0×10¹⁷ electrons per cm³ of a net doping of 10¹⁷ have this σ/τ, in the same unit:

```
    0.039861    -0.013884    -0.000130
   -0.013884     0.010857     0.001344
   -0.000130     0.001344     0.002213
```

Dividing by ne²/mₑ = 0.2818, also in that unit, gives 1/m in 1/mₑ:

```
    0.14146    -0.04927    -0.00046
   -0.04927     0.03853     0.00477
   -0.00046     0.00477     0.00785
```

Its principal masses are 6.2 along [2 −1 0], over 30 along (0.36, 0.88, 0.32) and over 30 along [−1 −1 2]. The conductivity mass of grains side by side is their harmonic mean, 16.0 mₑ. The Fermi level lies 0.220 eV from the edge, inside the gap, where one parabolic band of free electrons would hold 5.02×10¹⁵ per cm³. The density-of-states mass is therefore (1.00×10¹⁷/5.02×10¹⁵)^(2/3) = 7.35 mₑ.

With four different tenths of the k-points left out of the fit, though never the two at the edges, the conductivity mass is 15.99, 15.99, 15.98 and 16.02. Its largest change, 0.045 mₑ, is taken as the error from the sampling. BoltzTraP2's four fits and sums, for both carriers, took 26 s on 4 CPUs (AMD EPYC).

Hotter carriers reach further from the edge, where a band is no longer a parabola and other valleys begin:

| Carriers | T (K) | Lightest | Middle | Heaviest | Conductivity mass | Density-of-states mass |
| --- | --- | --- | --- | --- | --- | --- |
| holes | 300 | 2.83 | 5.57 | over 30 | 5.62 | 3.69 |
| holes | 600 | 5.62 | 9.88 | over 30 | 10.7 | 4.06 |
| holes | 900 | 9.42 | 15.4 | over 30 | 17.5 | 4.26 |
| electrons | 300 | 6.20 | over 30 | over 30 | 16.0 | 7.35 |
| electrons | 600 | 11.6 | over 30 | over 30 | over 30 | 6.28 |
| electrons | 900 | 17.1 | over 30 | over 30 | over 30 | 5.38 |

### The undoped crystal

A band holds carriers as N = 2(m kT/2πħ²)^(3/2) levels at its edge would, with m the density-of-states mass above. Heat then excites nᵢ = √(N_c N_v) exp(−E_g/2kT) of each kind. The gap is 1.640 eV, as these bands have it, and is kept at its value for atoms at rest.

| T (K) | N_c (per cm³) | N_v (per cm³) | E_g/2kT | nᵢ (per cm³) | Fermi level above the valence top (eV) |
| --- | --- | --- | --- | --- | --- |
| 300 | 5.00×10²⁰ | 1.78×10²⁰ | 31.73 | 4.96×10⁶ | 0.807 |
| 600 | 1.12×10²¹ | 5.81×10²⁰ | 15.86 | 1.04×10¹⁴ | 0.803 |
| 900 | 1.63×10²¹ | 1.15×10²¹ | 10.58 | 3.49×10¹⁶ | 0.807 |

### Limits

A mass's error bar is its largest change when a tenth of the k-points is left out of the fit. That covers the sampling alone, and not the functional or the model. Any open shell's filling is the one in which the run settled, and wasn't compared with others. No Boltzmann mobility is given. Moments that heat has disordered would scatter the carriers and change their bands, which this calculation leaves out. Whether the crystal can be doped is a question for its defects.

## Thermoelectric transport in LiCrGaCuCl6 (S5)

The bands are VASP's, in r²SCAN, with a Hubbard U where the polymorph has one.

The values are those of state S5, which stands for the polymorph. The bands, and any rates of scattering, are those of the calculation of the carriers.

### From the bands alone

The Seebeck coefficient S is the mean entropy that a carrier takes with it, over its charge. It depends on how the time between collisions changes with energy, and not on its size, so with few carriers, all of one kind, the bands nearly settle it. Rigid bands are filled to each doping. Two simple models show how much it hangs on the scattering: one time for all carriers, and a rate in proportion to the density of states, as sound waves give. σ/τ is the conductivity for each second of that one time. A mean S is tr(σS)/tr σ, in which each direction counts by its conductivity, so off-diagonal terms can put it outside the three entries shown. The second model's rate can turn the sign of S, which is that model's doing and no prediction. Where heat excites about as many carriers as the doping gives, electrons and holes cancel in S, which then hangs on the gap and on the ratio of their times.

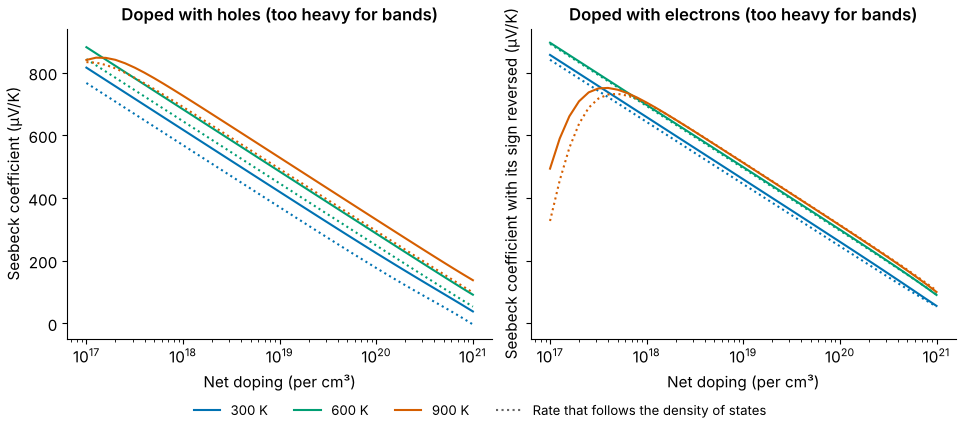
The Seebeck coefficient of LiCrGaCuCl6 (S5) from its bands alone, for grains side by side. Solid lines give every carrier the same time between collisions, and dotted ones a rate of scattering in proportion to the density of states. Where the carriers are too heavy for bands, the values are only formal.

With holes, which are too heavy for band transport, so that these are formal values, BoltzTraP2's sums give the following, with S in μV/K:

| T (K) | Net doping per cm³ | Fermi level into the band (eV) | S xx | S yy | S zz | Mean S | Mean S in the second model | σ/τ (S/(m s)) |
| --- | --- | --- | --- | --- | --- | --- | --- | --- |
| 300 | 10¹⁷ | −0.193 | +820 | +817 | +894 | +816 | +767 | 5.01×10¹⁴ |
| 300 | 3×10¹⁷ | −0.165 | +725 | +722 | +799 | +722 | +673 | 1.50×10¹⁵ |
| 300 | 10¹⁸ | −0.134 | +621 | +618 | +695 | +618 | +569 | 5.01×10¹⁵ |
| 300 | 3×10¹⁸ | −0.105 | +527 | +524 | +600 | +523 | +475 | 1.50×10¹⁶ |
| 300 | 10¹⁹ | −0.074 | +423 | +420 | +497 | +420 | +371 | 4.98×10¹⁶ |
| 300 | 3×10¹⁹ | −0.044 | +330 | +326 | +402 | +326 | +277 | 1.48×10¹⁷ |
| 300 | 10²⁰ | −0.010 | +228 | +224 | +300 | +225 | +177 | 4.71×10¹⁷ |
| 300 | 3×10²⁰ | +0.028 | +140 | +134 | +209 | +135 | +91 | 1.25×10¹⁸ |
| 300 | 10²¹ | +0.084 | +46 | +34 | +119 | +38 | −3 | 2.67×10¹⁸ |
| 600 | 10¹⁷ | −0.448 | +888 | +879 | +933 | +882 | +844 | 2.63×10¹⁴ |
| 600 | 3×10¹⁷ | −0.391 | +793 | +784 | +839 | +787 | +749 | 7.90×10¹⁴ |
| 600 | 10¹⁸ | −0.329 | +690 | +680 | +735 | +683 | +645 | 2.63×10¹⁵ |
| 600 | 3×10¹⁸ | −0.272 | +595 | +586 | +640 | +589 | +551 | 7.89×10¹⁵ |
| 600 | 10¹⁹ | −0.210 | +491 | +482 | +536 | +485 | +447 | 2.62×10¹⁶ |
| 600 | 3×10¹⁹ | −0.152 | +397 | +387 | +442 | +390 | +352 | 7.79×10¹⁶ |
| 600 | 10²⁰ | −0.088 | +293 | +284 | +337 | +287 | +249 | 2.51×10¹⁷ |
| 600 | 3×10²⁰ | −0.026 | +200 | +189 | +240 | +193 | +155 | 6.86×10¹⁷ |
| 600 | 10²¹ | +0.053 | +100 | +87 | +127 | +92 | +54 | 1.66×10¹⁸ |
| 900 | 10¹⁷ | −0.717 | +789 | +868 | +553 | +841 | +834 | 1.86×10¹⁴ |
| 900 | 3×10¹⁷ | −0.639 | +818 | +820 | +792 | +820 | +788 | 4.93×10¹⁴ |
| 900 | 10¹⁸ | −0.546 | +733 | +723 | +746 | +727 | +691 | 1.62×10¹⁵ |
| 900 | 3×10¹⁸ | −0.461 | +640 | +629 | +656 | +633 | +597 | 4.84×10¹⁵ |
| 900 | 10¹⁹ | −0.368 | +537 | +526 | +553 | +529 | +493 | 1.61×10¹⁶ |
| 900 | 3×10¹⁹ | −0.282 | +442 | +431 | +458 | +435 | +399 | 4.80×10¹⁶ |
| 900 | 10²⁰ | −0.187 | +339 | +327 | +354 | +331 | +295 | 1.56×10¹⁷ |
| 900 | 3×10²⁰ | −0.098 | +245 | +233 | +258 | +238 | +201 | 4.40×10¹⁷ |
| 900 | 10²¹ | +0.010 | +146 | +133 | +147 | +138 | +99 | 1.18×10¹⁸ |

With four different tenths of the k-points left out of the fit, the mean S at 300 K and 10¹⁹ holes per cm³ is +420.0, +420.0, +420.3 and +420.1.

With electrons, which are too heavy for band transport, so that these are formal values, BoltzTraP2's sums give the following, with S in μV/K:

| T (K) | Net doping per cm³ | Fermi level into the band (eV) | S xx | S yy | S zz | Mean S | Mean S in the second model | σ/τ (S/(m s)) |
| --- | --- | --- | --- | --- | --- | --- | --- | --- |
| 300 | 10¹⁷ | −0.220 | −853 | −865 | −823 | −857 | −842 | 1.76×10¹⁴ |
| 300 | 3×10¹⁷ | −0.192 | −758 | −771 | −728 | −762 | −747 | 5.29×10¹⁴ |
| 300 | 10¹⁸ | −0.161 | −654 | −667 | −624 | −659 | −643 | 1.76×10¹⁵ |
| 300 | 3×10¹⁸ | −0.132 | −559 | −572 | −529 | −564 | −548 | 5.29×10¹⁵ |
| 300 | 10¹⁹ | −0.101 | −455 | −468 | −426 | −460 | −445 | 1.76×10¹⁶ |
| 300 | 3×10¹⁹ | −0.072 | −360 | −374 | −331 | −365 | −350 | 5.21×10¹⁶ |
| 300 | 10²⁰ | −0.040 | −255 | −271 | −227 | −261 | −247 | 1.68×10¹⁷ |
| 300 | 3×10²⁰ | −0.007 | −155 | −178 | −133 | −164 | −153 | 4.51×10¹⁷ |
| 300 | 10²¹ | +0.039 | −31 | −91 | −36 | −56 | −54 | 1.02×10¹⁸ |
| 600 | 10¹⁷ | −0.482 | −878 | −920 | −876 | −896 | −892 | 9.38×10¹³ |
| 600 | 3×10¹⁷ | −0.425 | −784 | −826 | −781 | −801 | −798 | 2.82×10¹⁴ |
| 600 | 10¹⁸ | −0.363 | −680 | −722 | −677 | −698 | −694 | 9.38×10¹⁴ |
| 600 | 3×10¹⁸ | −0.306 | −585 | −627 | −583 | −603 | −599 | 2.81×10¹⁵ |
| 600 | 10¹⁹ | −0.244 | −481 | −524 | −479 | −499 | −496 | 9.35×10¹⁵ |
| 600 | 3×10¹⁹ | −0.186 | −386 | −429 | −384 | −404 | −401 | 2.79×10¹⁶ |
| 600 | 10²⁰ | −0.123 | −281 | −325 | −280 | −300 | −297 | 9.06×10¹⁶ |
| 600 | 3×10²⁰ | −0.062 | −182 | −231 | −184 | −203 | −201 | 2.53×10¹⁷ |
| 600 | 10²¹ | +0.017 | −62 | −126 | −73 | −91 | −93 | 6.52×10¹⁷ |
| 900 | 10¹⁷ | −0.744 | −480 | +133 | −796 | −494 | −327 | 8.84×10¹³ |
| 900 | 3×10¹⁷ | −0.666 | −702 | −533 | −785 | −748 | −712 | 2.00×10¹⁴ |
| 900 | 10¹⁸ | −0.573 | −683 | −701 | −696 | −705 | −702 | 6.39×10¹⁴ |
| 900 | 3×10¹⁸ | −0.488 | −598 | −636 | −602 | −616 | −617 | 1.91×10¹⁵ |
| 900 | 10¹⁹ | −0.395 | −495 | −535 | −499 | −513 | −514 | 6.34×10¹⁵ |
| 900 | 3×10¹⁹ | −0.309 | −400 | −441 | −404 | −418 | −419 | 1.89×10¹⁶ |
| 900 | 10²⁰ | −0.214 | −295 | −336 | −299 | −313 | −314 | 6.18×10¹⁶ |
| 900 | 3×10²⁰ | −0.124 | −196 | −240 | −202 | −216 | −218 | 1.75×10¹⁷ |
| 900 | 10²¹ | −0.011 | −78 | −127 | −87 | −101 | −105 | 4.69×10¹⁷ |

With four different tenths of the k-points left out of the fit, the mean S at 300 K and 10¹⁹ electrons per cm³ is −460.0, −460.1, −459.9 and −460.0.

### Limits

The error bar on a Seebeck coefficient from the bands alone is its largest change when a tenth of the k-points is left out of the fit. That covers the sampling alone, and not the functional or the model. U − J is 1.3 eV on Cr d, as fixed by matching half of HSE06's gap in this compound. The moments were started opposed, as in the lowest of the calculated orders, and the cell ended with 0.0 μB. That state is kept at every temperature. Any open shell's filling is the one in which the run settled, and wasn't compared with others. No power factor is given. Moments that heat has disordered would scatter the carriers and change their bands, which this calculation leaves out. The holes are so heavy that they may hop, and the Seebeck coefficient of a band then doesn't apply. The electrons are so heavy that they may hop, and the Seebeck coefficient of a band then doesn't apply. The bands are taken as rigid, and as they are at 0 K. Whether the crystal can be doped so far, or survives these temperatures, isn't decided here.
